# Simulated properties of CsRbZn3AuH9, polymorph S67

The nominal charges in CsRbZn3AuH9 are Cs +1, Rb +1, Zn +2, Au +1 and H -1. A structure search gave the polymorphs and their orderings their names. “The learned potential” is the interatomic potential of that search. These logs supplement a report on the compound, whose other calculations supply the inputs that aren't derived here.

S67, an ordered state, as partly relaxed in r²SCAN+rVV10 with no U, in fractional coordinates:
P1; a 10.014, b 10.086, c 10.700, α 96.4, β 108.2, γ 107.1
Cs 0.948 0.329 0.523
Cs 0.519 0.424 0.678
Cs 0.157 0.659 0.388
Cs 0.585 0.565 0.233
Rb 0.095 0.147 0.853
Rb 0.586 0.045 0.737
Rb 0.009 0.842 0.058
Rb 0.519 0.945 0.175
Zn 0.841 0.128 0.065
Zn 0.827 0.373 0.085
Zn 0.920 0.418 0.893
Zn 0.263 0.861 0.847
Zn 0.170 0.088 0.537
Zn 0.295 0.094 0.367
Zn 0.821 0.659 0.592
Zn 0.809 0.894 0.545
Zn 0.935 0.901 0.375
Zn 0.285 0.329 0.319
Zn 0.186 0.571 0.018
Zn 0.278 0.616 0.825
H 0.685 0.642 0.969
H 0.461 0.295 0.958
H 0.478 0.729 0.684
H 0.420 0.346 0.941
H 0.644 0.693 0.954
H 0.632 0.262 0.231
H 0.696 0.193 0.034
H 0.772 0.437 0.945
H 0.817 0.003 0.944
H 0.421 0.253 0.363
H 0.350 0.097 0.534
H 0.288 0.985 0.968
H 0.833 0.626 0.760
H 0.830 0.455 0.221
H 0.836 0.290 0.760
H 0.264 0.925 0.694
H 0.275 0.535 0.689
H 0.206 0.223 0.653
H 0.653 0.110 0.487
H 0.504 0.839 0.451
H 0.574 0.250 0.264
H 0.452 0.879 0.426
H 0.601 0.149 0.461
H 0.536 0.741 0.651
H 0.684 0.735 0.548
H 0.755 0.892 0.377
H 0.756 0.508 0.490
H 0.409 0.796 0.878
H 0.333 0.551 0.965
H 0.350 0.481 0.420
H 0.841 0.064 0.218
H 0.811 0.030 0.635
H 0.899 0.766 0.259
H 0.272 0.362 0.151
H 0.293 0.958 0.276
H 0.270 0.699 0.151
Au 0.037 0.132 0.288
Au 0.068 0.857 0.623
Au 0.022 0.645 0.802
Au 0.083 0.344 0.109
Cs has 8 to 14 H at 2.97–3.56 Å (uncounted ones from 3.58); Rb has 8 or 12 H at 2.78–3.29 Å; Zn has 2 or 3 H at 1.58–1.84 Å; Au has 1 H at 1.75–1.76 Å; H–H contacts of 0.75 Å.
By those neighbours, the Cs polyhedra share corners, edges and faces with one another and form sheets; the Rb polyhedra share corners, edges and faces with one another and form chains; the Zn polyhedra share corners with one another and form isolated groups; no two Au share an anion. All the bonds between cations and anions together form a three-dimensional network.

A calculation below may use another cell or other axes, or relax the structure again.

## Charges and bonding of CsRbZn3AuH9 in polymorph S67

It is one ordered structure, in space group P1.

Bader's analysis divides space at the surfaces across which the electron density has no gradient, so that each nucleus has a basin. The basins were found in the density of all electrons, rebuilt from the projector-augmented waves, with the weights of Yu and Trinkle in critic2. The smooth valence density was then added up in them, since a grid can't resolve the cusps at the nuclei.

The cell has 60 atoms, and these vectors in Å, which fix the axes x, y and z and all fractional coordinates: a₁ = (10.0137, 0.0051, -0.0014); a₂ = (-2.9773, 9.6367, 0.0032); a₃ = (-3.3330, -2.2877, 9.9069). The density is that of r²SCAN+rVV10 in VASP at 600 eV, on a 3×3×3 mesh of k-points, and is tabulated on a grid of 180×180×180 points.

```
       N       E                     dE             d eps       ncg     rms          rms(c)
DAV:   1    -0.599676082391E+03   -0.59968E+03   -0.87066E+00  9645   0.218E+01    0.952E+00
DAV:   2    -0.599266364155E+03    0.40972E+00   -0.15421E+00 10905   0.198E+01    0.771E+00
DAV:   3    -0.599287759120E+03   -0.21395E-01   -0.52414E-01 11820   0.494E+00    0.549E+00
DAV:   4    -0.599309460035E+03   -0.21701E-01   -0.15386E-01 11370   0.512E+00    0.204E+00
DAV:   5    -0.599292495478E+03    0.16965E-01   -0.70289E-02 10620   0.525E+00    0.221E+00
DAV:   6    -0.599294624647E+03   -0.21292E-02   -0.23902E-02 12330   0.155E+00    0.651E-01
DAV:   7    -0.599295208189E+03   -0.58354E-03   -0.58039E-03 12495   0.451E-01    0.910E-01
DAV:   8    -0.599295520981E+03   -0.31279E-03   -0.19877E-03 12510   0.499E-01    0.812E-01
DAV:   9    -0.599295486904E+03    0.34077E-04   -0.56385E-04 11580   0.378E-01    0.411E-01
DAV:  10    -0.599295406126E+03    0.80779E-04   -0.30500E-04 11520   0.152E-01    0.874E-02
DAV:  11    -0.599295400101E+03    0.60247E-05   -0.12093E-04  8700   0.825E-02
   1 F= -.59929540E+03 E0= -.59929540E+03  d E =-.307133E-35
```

This is critic2's table, with the atoms in order of atomic number. Volumes are in bohr³, each of 0.14818 Å³. The last column has the valence electrons in each basin, and the columns cp, ncp and mult, which label the sites, aren't used. Nor are Pop and Lap, the sums of the whole density and its Laplacian, which the cusps spoil.

```
* Integrated atomic properties
# Integrable properties 1 to 4
# Id   cp   ncp   Name  Z   mult     Volume            Pop             Lap          electrons
  1    1    1      H    1   --   6.17282829E+01  1.02433016E+00  8.51302720E-01  1.02434468E+00
  2    2    2      H    1   --   7.31463855E+01  1.00047650E+00 -6.23363207E-02  1.00042434E+00
  3    3    3      H    1   --   5.67453065E+01  1.01540960E+00  8.15505865E-01  1.01536816E+00
  4    4    4      H    1   --   6.17975464E+01  1.02499809E+00  6.07807233E-01  1.02501497E+00
  5    5    5      H    1   --   7.29271677E+01  1.00109801E+00  1.50287763E-02  1.00104526E+00
  6    6    6      H    1   --   5.65242181E+01  1.01526739E+00  6.48018213E-01  1.01523809E+00
  7    7    7      H    1   --   8.01355348E+01  1.46131400E+00  1.96887484E-01  1.46027550E+00
  8    8    8      H    1   --   7.54024350E+01  1.46373397E+00  1.40564287E-02  1.46261998E+00
  9    9    9      H    1   --   1.01658815E+02  1.46998417E+00 -4.25632769E-01  1.46908353E+00
  10   10   10     H    1   --   6.86695826E+01  1.43764200E+00  9.27755809E-01  1.43649073E+00
  11   11   11     H    1   --   6.87110996E+01  1.47452873E+00 -9.21294815E-01  1.47343870E+00
  12   12   12     H    1   --   1.01764672E+02  1.47038102E+00 -9.95982609E-01  1.46947520E+00
  13   13   13     H    1   --   6.55459919E+01  1.31013519E+00  1.49984792E+00  1.30969525E+00
  14   14   14     H    1   --   8.32927789E+01  1.44833522E+00 -9.35738734E-02  1.44733916E+00
  15   15   15     H    1   --   8.61146932E+01  1.47690457E+00  4.09340639E-01  1.47608905E+00
  16   16   16     H    1   --   6.44009069E+01  1.30510245E+00 -7.50379739E-02  1.30465209E+00
  17   17   17     H    1   --   8.33368895E+01  1.44866933E+00 -3.27659992E-01  1.44767967E+00
  18   18   18     H    1   --   8.38841724E+01  1.47166812E+00  4.75874560E-01  1.47078207E+00
  19   19   19     H    1   --   5.06072547E+01  1.02414782E+00 -5.03845058E-01  1.02416079E+00
  20   20   20     H    1   --   5.54968891E+01  1.01352152E+00 -8.39814082E-02  1.01348880E+00
  21   21   21     H    1   --   5.82396115E+01  1.02330493E+00  1.89117643E+00  1.02329485E+00
  22   22   22     H    1   --   5.06921100E+01  1.02298957E+00 -8.08840415E-01  1.02299410E+00
  23   23   23     H    1   --   5.53305692E+01  1.01257166E+00 -2.88993328E-01  1.01252163E+00
  24   24   24     H    1   --   5.83021852E+01  1.02293040E+00  1.35051794E+00  1.02292381E+00
  25   25   25     H    1   --   6.83556647E+01  1.43754919E+00  3.21967987E-01  1.43639533E+00
  26   26   26     H    1   --   6.88107896E+01  1.47461065E+00 -2.49880454E+00  1.47351855E+00
  27   27   27     H    1   --   8.80685471E+01  1.45282610E+00 -6.18549860E-01  1.45188661E+00
  28   28   28     H    1   --   8.01670829E+01  1.46104639E+00  2.58653441E-01  1.46000426E+00
  29   29   29     H    1   --   7.53570323E+01  1.46357308E+00  1.41360609E-02  1.46245951E+00
  30   30   30     H    1   --   8.81437030E+01  1.45324925E+00 -5.41812020E-01  1.45230962E+00
  31   31   31     H    1   --   6.42704272E+01  1.30525027E+00 -4.52407388E-02  1.30480980E+00
  32   32   32     H    1   --   7.76304077E+01  1.45639440E+00  3.45689452E-01  1.45537960E+00
  33   33   33     H    1   --   8.39121056E+01  1.47153007E+00  3.26568611E-01  1.47064331E+00
  34   34   34     H    1   --   6.55594897E+01  1.31040234E+00  1.86862561E+00  1.30995667E+00
  35   35   35     H    1   --   7.76659762E+01  1.45670783E+00  1.89037020E+00  1.45569710E+00
  36   36   36     H    1   --   8.62597129E+01  1.47663505E+00 -2.61894215E-01  1.47581155E+00
  37   37   37     Zn   30  --   1.08475665E+02  2.85289263E+01  4.49349346E-01  1.14212730E+01
  38   38   38     Zn   30  --   1.13882323E+02  2.89358158E+01 -9.46098482E-02  1.14206283E+01
  39   39   39     Zn   30  --   1.09678744E+02  2.85717838E+01  2.90700260E-01  1.15165432E+01
  40   40   40     Zn   30  --   1.08459262E+02  2.85204246E+01  1.56640466E-01  1.14211632E+01
  41   41   41     Zn   30  --   1.06427216E+02  2.90741527E+01  3.21259821E+00  1.15069695E+01
  42   42   42     Zn   30  --   1.07552975E+02  3.43572724E+01 -3.53795523E+00  1.14232930E+01
  43   43   43     Zn   30  --   1.06744012E+02  2.85213925E+01 -9.82598465E-01  1.14110381E+01
  44   44   44     Zn   30  --   1.07556594E+02  2.97743410E+01 -3.70058854E-01  1.14231365E+01
  45   45   45     Zn   30  --   1.06424932E+02  2.89696141E+01  2.62356686E+00  1.15065789E+01
  46   46   46     Zn   30  --   1.06733053E+02  2.89527501E+01 -2.99071364E+00  1.14109685E+01
  47   47   47     Zn   30  --   1.09739386E+02  2.85079535E+01  1.07510395E-01  1.15157743E+01
  48   48   48     Zn   30  --   1.13795039E+02  2.89183459E+01  2.74450780E+00  1.14199670E+01
  49   49   49     Rb   37  --   1.94391620E+02  3.48223617E+01  3.29377899E-01  8.17687770E+00
  50   50   50     Rb   37  --   1.98423001E+02  3.48749239E+01  6.17052708E-02  8.16132987E+00
  51   51   51     Rb   37  --   1.94598828E+02  3.47954840E+01  7.53386268E-01  8.17655896E+00
  52   52   52     Rb   37  --   1.98681270E+02  3.48109060E+01  1.20479234E-01  8.16128630E+00
  53   53   53     Cs   55  --   2.57766313E+02  5.26789837E+01 -2.62521539E-01  8.17709477E+00
  54   54   54     Cs   55  --   2.57977066E+02  5.27870291E+01 -1.82012300E+00  8.17788233E+00
  55   55   55     Cs   55  --   2.58275643E+02  5.26803592E+01 -2.13822961E-01  8.17679736E+00
  56   56   56     Cs   55  --   2.58022734E+02  5.28269881E+01 -2.41955527E+00  8.17766517E+00
  57   57   57     Au   79  --   1.83566587E+02  8.04683993E+01  2.77327122E+00  1.96485044E+01
  58   58   58     Au   79  --   1.83550916E+02  8.01769236E+01  9.03251382E-01  1.96483213E+01
  59   59   59     Au   79  --   1.81628357E+02  7.83313056E+01 -5.31298713E+00  1.96415578E+01
  60   60   60     Au   79  --   1.81555001E+02  7.88820551E+01 -2.69705010E+00  1.96414783E+01
------------------------------------------------------------------------------------------------
  Sum                            6.45256257E+03  1.06642771E+03 -1.36330947E-11  3.28000000E+02
```

critic2 took 18.1 s, reading the grids included, with 16 threads (Intel(R) Xeon(R) Processor).

The basins hold 328.000 of the cell's 328 valence electrons, and fill 956.17 of its 956.17 Å³. An atom's charge is the valence count that the calculation gives it, less the electrons N in its basin. Its radius is that of a sphere of the basin's volume.

| Site | Atoms | Fractional position | Valence | N | Charge (e) | Volume (Å³) | Radius (Å) |
| --- | --- | --- | --- | --- | --- | --- | --- |
| Cs1 | 1 | 0.948 0.329 0.523 | 9 | 8.177 | +0.823 | 38.20 | 2.09 |
| Cs2 | 1 | 0.519 0.424 0.678 | 9 | 8.178 | +0.822 | 38.23 | 2.09 |
| Cs3 | 1 | 0.157 0.659 0.388 | 9 | 8.177 | +0.823 | 38.27 | 2.09 |
| Cs4 | 1 | 0.585 0.565 0.233 | 9 | 8.178 | +0.822 | 38.24 | 2.09 |
| Rb1 | 1 | 0.095 0.147 0.853 | 9 | 8.177 | +0.823 | 28.81 | 1.90 |
| Rb2 | 1 | 0.586 0.045 0.737 | 9 | 8.161 | +0.839 | 29.40 | 1.91 |
| Rb3 | 1 | 0.009 0.842 0.058 | 9 | 8.177 | +0.823 | 28.84 | 1.90 |
| Rb4 | 1 | 0.519 0.945 0.175 | 9 | 8.161 | +0.839 | 29.44 | 1.92 |
| Zn1 | 1 | 0.841 0.128 0.065 | 12 | 11.421 | +0.579 | 16.07 | 1.57 |
| Zn2 | 1 | 0.827 0.373 0.085 | 12 | 11.421 | +0.579 | 16.88 | 1.59 |
| Zn3 | 1 | 0.919 0.418 0.893 | 12 | 11.517 | +0.483 | 16.25 | 1.57 |
| Zn4 | 1 | 0.263 0.861 0.847 | 12 | 11.421 | +0.579 | 16.07 | 1.57 |
| Zn5 | 1 | 0.170 0.088 0.537 | 12 | 11.507 | +0.493 | 15.77 | 1.56 |
| Zn6 | 1 | 0.295 0.094 0.367 | 12 | 11.423 | +0.577 | 15.94 | 1.56 |
| Zn7 | 1 | 0.821 0.659 0.592 | 12 | 11.411 | +0.589 | 15.82 | 1.56 |
| Zn8 | 1 | 0.809 0.894 0.545 | 12 | 11.423 | +0.577 | 15.94 | 1.56 |
| Zn9 | 1 | 0.935 0.901 0.375 | 12 | 11.507 | +0.493 | 15.77 | 1.56 |
| Zn10 | 1 | 0.285 0.329 0.319 | 12 | 11.411 | +0.589 | 15.82 | 1.56 |
| Zn11 | 1 | 0.186 0.571 0.018 | 12 | 11.516 | +0.484 | 16.26 | 1.57 |
| Zn12 | 1 | 0.278 0.616 0.825 | 12 | 11.420 | +0.580 | 16.86 | 1.59 |
| H1 | 1 | 0.685 0.641 0.969 | 1 | 1.024 | -0.024 | 9.15 | 1.30 |
| H2 | 1 | 0.461 0.295 0.958 | 1 | 1.000 | 0.000 | 10.84 | 1.37 |
| H3 | 1 | 0.478 0.729 0.684 | 1 | 1.015 | -0.015 | 8.41 | 1.26 |
| H4 | 1 | 0.420 0.346 0.941 | 1 | 1.025 | -0.025 | 9.16 | 1.30 |
| H5 | 1 | 0.644 0.693 0.954 | 1 | 1.001 | -0.001 | 10.81 | 1.37 |
| H6 | 1 | 0.632 0.262 0.231 | 1 | 1.015 | -0.015 | 8.38 | 1.26 |
| H7 | 1 | 0.696 0.193 0.034 | 1 | 1.460 | -0.460 | 11.87 | 1.42 |
| H8 | 1 | 0.772 0.437 0.945 | 1 | 1.463 | -0.463 | 11.17 | 1.39 |
| H9 | 1 | 0.817 0.003 0.944 | 1 | 1.469 | -0.469 | 15.06 | 1.53 |
| H10 | 1 | 0.421 0.253 0.363 | 1 | 1.437 | -0.437 | 10.18 | 1.34 |
| H11 | 1 | 0.350 0.097 0.534 | 1 | 1.473 | -0.473 | 10.18 | 1.34 |
| H12 | 1 | 0.288 0.985 0.968 | 1 | 1.470 | -0.470 | 15.08 | 1.53 |
| H13 | 1 | 0.833 0.626 0.760 | 1 | 1.310 | -0.310 | 9.71 | 1.32 |
| H14 | 1 | 0.830 0.455 0.221 | 1 | 1.447 | -0.447 | 12.34 | 1.43 |
| H15 | 1 | 0.836 0.290 0.760 | 1 | 1.476 | -0.476 | 12.76 | 1.45 |
| H16 | 1 | 0.264 0.925 0.694 | 1 | 1.305 | -0.305 | 9.54 | 1.32 |
| H17 | 1 | 0.275 0.535 0.689 | 1 | 1.448 | -0.448 | 12.35 | 1.43 |
| H18 | 1 | 0.206 0.223 0.653 | 1 | 1.471 | -0.471 | 12.43 | 1.44 |
| H19 | 1 | 0.653 0.110 0.487 | 1 | 1.024 | -0.024 | 7.50 | 1.21 |
| H20 | 1 | 0.504 0.839 0.451 | 1 | 1.014 | -0.014 | 8.22 | 1.25 |
| H21 | 1 | 0.574 0.250 0.264 | 1 | 1.023 | -0.023 | 8.63 | 1.27 |
| H22 | 1 | 0.452 0.879 0.426 | 1 | 1.023 | -0.023 | 7.51 | 1.21 |
| H23 | 1 | 0.601 0.149 0.461 | 1 | 1.012 | -0.012 | 8.20 | 1.25 |
| H24 | 1 | 0.536 0.741 0.651 | 1 | 1.023 | -0.023 | 8.64 | 1.27 |
| H25 | 1 | 0.684 0.735 0.548 | 1 | 1.436 | -0.436 | 10.13 | 1.34 |
| H26 | 1 | 0.755 0.892 0.377 | 1 | 1.474 | -0.474 | 10.20 | 1.35 |
| H27 | 1 | 0.756 0.508 0.490 | 1 | 1.452 | -0.452 | 13.05 | 1.46 |
| H28 | 1 | 0.409 0.796 0.878 | 1 | 1.460 | -0.460 | 11.88 | 1.42 |
| H29 | 1 | 0.333 0.551 0.965 | 1 | 1.462 | -0.462 | 11.17 | 1.39 |
| H30 | 1 | 0.350 0.480 0.420 | 1 | 1.452 | -0.452 | 13.06 | 1.46 |
| H31 | 1 | 0.841 0.064 0.218 | 1 | 1.305 | -0.305 | 9.52 | 1.31 |
| H32 | 1 | 0.811 0.030 0.635 | 1 | 1.455 | -0.455 | 11.50 | 1.40 |
| H33 | 1 | 0.899 0.766 0.259 | 1 | 1.471 | -0.471 | 12.43 | 1.44 |
| H34 | 1 | 0.272 0.362 0.151 | 1 | 1.310 | -0.310 | 9.71 | 1.32 |
| H35 | 1 | 0.293 0.958 0.276 | 1 | 1.456 | -0.456 | 11.51 | 1.40 |
| H36 | 1 | 0.270 0.699 0.151 | 1 | 1.476 | -0.476 | 12.78 | 1.45 |
| Au1 | 1 | 0.037 0.132 0.288 | 19 | 19.648 | -0.648 | 27.20 | 1.87 |
| Au2 | 1 | 0.068 0.857 0.623 | 19 | 19.648 | -0.648 | 27.20 | 1.87 |
| Au3 | 1 | 0.022 0.645 0.802 | 19 | 19.642 | -0.642 | 26.91 | 1.86 |
| Au4 | 1 | 0.083 0.344 0.109 | 19 | 19.642 | -0.642 | 26.90 | 1.86 |

For an error bar the charges were found again in r²SCAN with lighter settings: 500 eV, a 2×2×2 mesh, a grid of 144×144×150 points and no rVV10.

```
* Integrated atomic properties
# Integrable properties 1 to 4
# Id   cp   ncp   Name  Z   mult     Volume            Pop             Lap          electrons
  1    1    1      H    1   --   6.21234196E+01  1.02865340E+00  1.38716536E+00  1.02863198E+00
  2    2    2      H    1   --   7.32853878E+01  1.00020395E+00 -1.59837556E-01  1.00006976E+00
  3    3    3      H    1   --   5.60810353E+01  1.00146745E+00 -1.27851985E+00  1.00134050E+00
  4    4    4      H    1   --   6.19657043E+01  1.02469513E+00  9.37679394E-01  1.02464773E+00
  5    5    5      H    1   --   7.28284710E+01  9.96210086E-01 -6.88385343E-02  9.96030231E-01
  6    6    6      H    1   --   5.70653488E+01  1.02716605E+00 -1.69424645E+00  1.02717099E+00
  7    7    7      H    1   --   7.99417486E+01  1.45813858E+00  1.83234985E-01  1.45710009E+00
  8    8    8      H    1   --   7.52134255E+01  1.46066100E+00  1.05680396E+00  1.45953268E+00
  9    9    9      H    1   --   1.01538092E+02  1.46922021E+00 -4.83817182E-01  1.46827026E+00
  10   10   10     H    1   --   6.84503342E+01  1.43342753E+00  2.20214794E-01  1.43233063E+00
  11   11   11     H    1   --   6.85912893E+01  1.47206871E+00 -2.30293018E+00  1.47099300E+00
  12   12   12     H    1   --   1.01637898E+02  1.46948443E+00 -1.77040277E+00  1.46853449E+00
  13   13   13     H    1   --   6.55328712E+01  1.30875771E+00 -1.77418245E+00  1.30828290E+00
  14   14   14     H    1   --   8.32660499E+01  1.44771040E+00  6.55132562E-01  1.44667036E+00
  15   15   15     H    1   --   8.60429015E+01  1.47612334E+00 -9.21928719E-01  1.47522933E+00
  16   16   16     H    1   --   6.41730865E+01  1.30318485E+00  2.94733283E+00  1.30267922E+00
  17   17   17     H    1   --   8.33154570E+01  1.44804855E+00  4.40401969E-01  1.44701363E+00
  18   18   18     H    1   --   8.37537278E+01  1.46989408E+00  1.05788600E+00  1.46898846E+00
  19   19   19     H    1   --   5.01203469E+01  1.01279513E+00  3.41724205E-01  1.01273969E+00
  20   20   20     H    1   --   5.58877282E+01  1.02188760E+00 -4.47983734E-02  1.02191047E+00
  21   21   21     H    1   --   5.75418389E+01  1.01048279E+00 -1.41837364E+00  1.01038596E+00
  22   22   22     H    1   --   5.03128029E+01  1.01401698E+00  6.57699535E-01  1.01397872E+00
  23   23   23     H    1   --   5.58421173E+01  1.02336710E+00 -7.77092980E-02  1.02339629E+00
  24   24   24     H    1   --   5.88191440E+01  1.03589856E+00 -3.02743729E+00  1.03592995E+00
  25   25   25     H    1   --   6.81611855E+01  1.43345409E+00  1.30437363E+00  1.43235116E+00
  26   26   26     H    1   --   6.86924108E+01  1.47215463E+00 -7.12596336E-01  1.47106827E+00
  27   27   27     H    1   --   8.78450790E+01  1.45099567E+00  2.68824399E-01  1.45005168E+00
  28   28   28     H    1   --   7.99628302E+01  1.45778150E+00  2.40347594E+00  1.45674155E+00
  29   29   29     H    1   --   7.51715634E+01  1.46040822E+00 -1.20593211E-01  1.45931003E+00
  30   30   30     H    1   --   8.79118398E+01  1.45126397E+00 -8.25567591E-01  1.45033079E+00
  31   31   31     H    1   --   6.40427386E+01  1.30331301E+00  4.35662094E-01  1.30283964E+00
  32   32   32     H    1   --   7.75989038E+01  1.45499387E+00 -7.90045508E-02  1.45391735E+00
  33   33   33     H    1   --   8.37768996E+01  1.46989689E+00  2.25715416E-01  1.46893856E+00
  34   34   34     H    1   --   6.55481299E+01  1.30897132E+00  4.98995860E-01  1.30851302E+00
  35   35   35     H    1   --   7.76398098E+01  1.45516917E+00 -1.54124533E-01  1.45409346E+00
  36   36   36     H    1   --   8.61892093E+01  1.47581200E+00 -1.28225178E+00  1.47497364E+00
  37   37   37     Zn   30  --   1.08647527E+02  2.80992552E+01 -1.19012001E-01  1.14254869E+01
  38   38   38     Zn   30  --   1.14114188E+02  2.88446494E+01 -5.40510731E-01  1.14233071E+01
  39   39   39     Zn   30  --   1.09621181E+02  2.90384715E+01 -1.16547663E+00  1.15169654E+01
  40   40   40     Zn   30  --   1.08629966E+02  4.21202333E+01 -2.15804790E+01  1.14254651E+01
  41   41   41     Zn   30  --   1.06489057E+02  2.82286622E+01  1.70396808E-01  1.15076968E+01
  42   42   42     Zn   30  --   1.07508310E+02  2.82866931E+01 -6.05000515E-02  1.14269460E+01
  43   43   43     Zn   30  --   1.06777193E+02  3.00880485E+01 -8.46213100E-01  1.14152137E+01
  44   44   44     Zn   30  --   1.07507444E+02  2.86226407E+01  9.21020479E-01  1.14266307E+01
  45   45   45     Zn   30  --   1.06464200E+02  2.85192271E+01 -1.01360759E+00  1.15070904E+01
  46   46   46     Zn   30  --   1.06780207E+02  2.87589476E+01 -1.01630201E+00  1.14153953E+01
  47   47   47     Zn   30  --   1.09704885E+02  2.98089852E+01  8.20562148E-01  1.15164330E+01
  48   48   48     Zn   30  --   1.14042630E+02  3.05336506E+01  8.97993283E+00  1.14228811E+01
  49   49   49     Rb   37  --   1.94530830E+02  3.67706422E+01 -1.39649638E+00  8.17543115E+00
  50   50   50     Rb   37  --   1.98696220E+02  3.46521814E+01  2.40798135E-01  8.16052642E+00
  51   51   51     Rb   37  --   1.94746750E+02  3.49478453E+01  3.86300307E+00  8.17512974E+00
  52   52   52     Rb   37  --   1.98959085E+02  3.49291759E+01  8.89115718E-01  8.16045507E+00
  53   53   53     Cs   55  --   2.57686687E+02  5.18464355E+01  2.74325285E+00  8.17500423E+00
  54   54   54     Cs   55  --   2.57906400E+02  5.28771070E+01  2.47727729E+00  8.17640859E+00
  55   55   55     Cs   55  --   2.58196421E+02  5.25415276E+01  2.89486980E+00  8.17469845E+00
  56   56   56     Cs   55  --   2.57941394E+02  5.26649606E+01 -2.00741071E-01  8.17613229E+00
  57   57   57     Au   79  --   1.83883662E+02  7.83227173E+01  3.22432538E-01  1.96562844E+01
  58   58   58     Au   79  --   1.83873616E+02  7.32095250E+01  6.69098131E-01  1.96562783E+01
  59   59   59     Au   79  --   1.82029568E+02  7.83382893E+01  4.89739895E+00  1.96496172E+01
  60   60   60     Au   79  --   1.81954329E+02  7.37201006E+01  1.22501716E+00  1.96495388E+01
------------------------------------------------------------------------------------------------
  Sum                            6.45256257E+03  1.06237775E+03 -1.50626178E-11  3.28000002E+02
```

critic2 took 7.3 s, reading the grids included, with 16 threads (Intel(R) Xeon(R) Processor).

Then they were found with those settings in the hybrid HSE06.

```
       N       E                     dE             d eps       ncg     rms          rms(c)
DAV:   1    -0.189555998265E+03   -0.18956E+03   -0.46381E+00  5340   0.454E+01    0.212E+01
DAV:   2    -0.189757379323E+03   -0.20138E+00   -0.21781E+00  5115   0.782E+00    0.239E+01
DAV:   3    -0.189746038059E+03    0.11341E-01   -0.13576E-01  5295   0.462E+00    0.184E+01
DAV:   4    -0.189745177270E+03    0.86079E-03   -0.36323E-02  5220   0.200E+00    0.142E+01
DAV:   5    -0.189745466223E+03   -0.28895E-03   -0.59670E-03  4065   0.579E-01    0.108E+01
DAV:   6    -0.189745414300E+03    0.51923E-04   -0.17088E-03  2670   0.242E-01    0.817E+00
DAV:   7    -0.189745352422E+03    0.61878E-04   -0.65906E-04  2295   0.163E-01    0.618E+00
DAV:   8    -0.189745340289E+03    0.12134E-04   -0.49069E-04  1965   0.182E-01    0.467E+00
DAV:   9    -0.189745344482E+03   -0.41931E-05   -0.40946E-04  1920   0.189E-01    0.355E+00
DAV:  10    -0.189745365551E+03   -0.21070E-04   -0.36435E-04  1920   0.169E-01    0.270E+00
DAV:  11    -0.189745388044E+03   -0.22493E-04   -0.28127E-04  1920   0.176E-01    0.205E+00
DAV:  12    -0.189745409651E+03   -0.21607E-04   -0.22719E-04  1920   0.148E-01    0.157E+00
DAV:  13    -0.189745429226E+03   -0.19575E-04   -0.18211E-04  1920   0.143E-01    0.120E+00
DAV:  14    -0.189745444822E+03   -0.15595E-04   -0.13945E-04  1920   0.127E-01
   1 F= -.18974544E+03 E0= -.18974544E+03  d E =-.379255E-83
```

```
* Integrated atomic properties
# Integrable properties 1 to 4
# Id   cp   ncp   Name  Z   mult     Volume            Pop             Lap          electrons
  1    1    1      H    1   --   6.21037632E+01  1.02701828E+00  1.47781864E+00  1.02722407E+00
  2    2    2      H    1   --   7.35847670E+01  1.00078703E+00 -2.12844964E-01  1.00095991E+00
  3    3    3      H    1   --   5.60874443E+01  1.00104397E+00 -1.30446064E+00  1.00105099E+00
  4    4    4      H    1   --   6.19530967E+01  1.02323065E+00  9.41446748E-01  1.02340967E+00
  5    5    5      H    1   --   7.31306401E+01  9.96941978E-01 -1.25910040E-01  9.97072034E-01
  6    6    6      H    1   --   5.70173839E+01  1.02552859E+00 -1.68559929E+00  1.02565925E+00
  7    7    7      H    1   --   8.03064193E+01  1.46035734E+00  1.94632051E-01  1.45941148E+00
  8    8    8      H    1   --   7.56792361E+01  1.46418642E+00  1.08572888E+00  1.46306494E+00
  9    9    9      H    1   --   1.02172666E+02  1.47377432E+00 -6.73011785E-01  1.47290593E+00
  10   10   10     H    1   --   6.88900051E+01  1.43630239E+00  2.34622073E-01  1.43517135E+00
  11   11   11     H    1   --   6.88797273E+01  1.47368636E+00 -2.33769908E+00  1.47256261E+00
  12   12   12     H    1   --   1.02271554E+02  1.47402456E+00 -1.73208822E+00  1.47315219E+00
  13   13   13     H    1   --   6.57177635E+01  1.30685826E+00 -1.74640000E+00  1.30644526E+00
  14   14   14     H    1   --   8.40360971E+01  1.45386776E+00  6.38992300E-01  1.45279225E+00
  15   15   15     H    1   --   8.65835895E+01  1.48107522E+00 -8.33274951E-01  1.48004331E+00
  16   16   16     H    1   --   6.43651134E+01  1.30107136E+00  3.02795018E+00  1.30065799E+00
  17   17   17     H    1   --   8.40862646E+01  1.45421573E+00  4.45617038E-01  1.45313533E+00
  18   18   18     H    1   --   8.42693702E+01  1.47422406E+00  1.00215018E+00  1.47316936E+00
  19   19   19     H    1   --   5.00721759E+01  1.01164445E+00  3.37042194E-01  1.01166048E+00
  20   20   20     H    1   --   5.59321388E+01  1.02131118E+00 -4.50968767E-02  1.02139515E+00
  21   21   21     H    1   --   5.76150136E+01  1.01066377E+00 -1.37517692E+00  1.01071638E+00
  22   22   22     H    1   --   5.02651897E+01  1.01288070E+00  6.28032238E-01  1.01291699E+00
  23   23   23     H    1   --   5.58849514E+01  1.02277830E+00 -8.34390742E-02  1.02287104E+00
  24   24   24     H    1   --   5.88401128E+01  1.03486419E+00 -3.03146736E+00  1.03504528E+00
  25   25   25     H    1   --   6.85925599E+01  1.43622747E+00  1.25829728E+00  1.43508420E+00
  26   26   26     H    1   --   6.89760290E+01  1.47375677E+00 -7.80623439E-01  1.47264255E+00
  27   27   27     H    1   --   8.85850700E+01  1.45720810E+00  1.52417051E-01  1.45615284E+00
  28   28   28     H    1   --   8.03329600E+01  1.46009412E+00  2.81842912E+00  1.45914659E+00
  29   29   29     H    1   --   7.56447304E+01  1.46403564E+00  8.05904415E-02  1.46292469E+00
  30   30   30     H    1   --   8.86502533E+01  1.45746775E+00 -8.65559261E-01  1.45640508E+00
  31   31   31     H    1   --   6.42366186E+01  1.30121392E+00  4.41087891E-01  1.30082342E+00
  32   32   32     H    1   --   7.81230116E+01  1.45920741E+00 -7.36219876E-02  1.45812748E+00
  33   33   33     H    1   --   8.42812814E+01  1.47408576E+00  2.45469410E-01  1.47303885E+00
  34   34   34     H    1   --   6.57327113E+01  1.30707950E+00  5.08469664E-01  1.30668476E+00
  35   35   35     H    1   --   7.81607345E+01  1.45934464E+00 -1.15217748E-01  1.45826378E+00
  36   36   36     H    1   --   8.67367210E+01  1.48082775E+00 -1.03434131E+00  1.47979769E+00
  37   37   37     Zn   30  --   1.07364023E+02  2.80861373E+01 -1.34997119E-01  1.14124198E+01
  38   38   38     Zn   30  --   1.12634798E+02  2.88293989E+01 -4.21143926E-01  1.14080946E+01
  39   39   39     Zn   30  --   1.08650080E+02  2.90240189E+01 -1.23159097E+00  1.15025034E+01
  40   40   40     Zn   30  --   1.07349738E+02  4.21067576E+01 -2.19224578E+01  1.14124314E+01
  41   41   41     Zn   30  --   1.05557403E+02  2.82140733E+01  1.95192767E-01  1.14934036E+01
  42   42   42     Zn   30  --   1.06357956E+02  2.82757291E+01  6.46096144E-02  1.14158906E+01
  43   43   43     Zn   30  --   1.05700838E+02  3.00753485E+01 -8.64019025E-01  1.14027053E+01
  44   44   44     Zn   30  --   1.06355899E+02  2.86115325E+01  9.44840890E-01  1.14154855E+01
  45   45   45     Zn   30  --   1.05557066E+02  2.85053226E+01 -9.55027327E-01  1.14930331E+01
  46   46   46     Zn   30  --   1.05694553E+02  2.87461447E+01 -1.00714973E+00  1.14027953E+01
  47   47   47     Zn   30  --   1.08709278E+02  2.97938349E+01  6.83417645E-01  1.15016503E+01
  48   48   48     Zn   30  --   1.12560040E+02  3.05182053E+01  9.08650641E+00  1.14075080E+01
  49   49   49     Rb   37  --   1.94669044E+02  3.67749356E+01 -1.37604758E+00  8.17923088E+00
  50   50   50     Rb   37  --   1.98930138E+02  3.46564489E+01  3.37286039E-01  8.16453294E+00
  51   51   51     Rb   37  --   1.94888088E+02  3.49521054E+01  3.77856475E+00  8.17891584E+00
  52   52   52     Rb   37  --   1.99195098E+02  3.49334110E+01  8.44639596E-01  8.16446112E+00
  53   53   53     Cs   55  --   2.57164552E+02  5.18482368E+01  2.79580331E+00  8.17637847E+00
  54   54   54     Cs   55  --   2.57245672E+02  5.28793327E+01  2.81753129E+00  8.17832722E+00
  55   55   55     Cs   55  --   2.57676958E+02  5.25433131E+01  2.89645108E+00  8.17606582E+00
  56   56   56     Cs   55  --   2.57278021E+02  5.26671581E+01 -1.71691016E-01  8.17804161E+00
  57   57   57     Au   79  --   1.84699569E+02  7.83397947E+01  1.53800779E-01  1.96737367E+01
  58   58   58     Au   79  --   1.84686260E+02  7.32267405E+01  3.60997400E-01  1.96736443E+01
  59   59   59     Au   79  --   1.82956419E+02  7.83569195E+01  4.65196512E+00  1.96686043E+01
  60   60   60     Au   79  --   1.82883916E+02  7.37390071E+01  1.00955737E+00  1.96685570E+01
------------------------------------------------------------------------------------------------
  Sum                            6.45256257E+03  1.06237679E+03 -9.25481913E-13  3.28000002E+02
```

The error bar is the root of the sum of the squares of the two changes in each element's mean. It covers the settings and the choice between these two functionals, and not the choice of how to divide space.

| Element | First run (e) | Lighter settings (e) | HSE06 (e) | ± |
| --- | --- | --- | --- | --- |
| Cs | +0.823 | +0.824 | +0.823 | 0.002 |
| Rb | +0.831 | +0.832 | +0.828 | 0.004 |
| Zn | +0.550 | +0.548 | +0.561 | 0.014 |
| H | -0.295 | -0.294 | -0.296 | 0.002 |
| Au | -0.645 | -0.653 | -0.671 | 0.020 |

Hirshfeld's rule divides space otherwise. It shares the density at each point among the atoms in proportion to their free, neutral densities, and usually gives smaller charges. Here it was applied to the smooth valence density of the first run.

```
* Integrated atomic properties
# Integrable properties 1 to 4
# Id   cp   ncp   Name  Z   mult     Volume            Pop             Lap          electrons
  1    1    1      H    1   --   6.22164975E+01  1.00394051E+00 -1.23444639E-02  1.00353191E+00
  2    2    2      H    1   --   6.72151104E+01  9.90065866E-01 -3.62927410E-02  9.89792626E-01
  3    3    3      H    1   --   5.65674715E+01  1.01624807E+00  9.04443232E-03  1.01576379E+00
  4    4    4      H    1   --   6.23059177E+01  1.00392917E+00 -1.30788140E-02  1.00352437E+00
  5    5    5      H    1   --   6.70690615E+01  9.90117156E-01 -3.61452030E-02  9.89838264E-01
  6    6    6      H    1   --   5.64479018E+01  1.01635471E+00  1.00485670E-02  1.01587872E+00
  7    7    7      H    1   --   4.83913534E+01  1.13534959E+00  2.56143562E-01  1.12951293E+00
  8    8    8      H    1   --   4.59983809E+01  1.13998312E+00  2.88688820E-01  1.13380398E+00
  9    9    9      H    1   --   5.93783234E+01  1.17440797E+00  1.79148255E-01  1.16952897E+00
  10   10   10     H    1   --   4.32105320E+01  1.12133908E+00  3.09336227E-01  1.11510651E+00
  11   11   11     H    1   --   4.34769706E+01  1.14981059E+00  3.08873997E-01  1.14356384E+00
  12   12   12     H    1   --   5.93904317E+01  1.17456536E+00  1.79265808E-01  1.16968609E+00
  13   13   13     H    1   --   4.44184742E+01  1.12628177E+00  4.66817910E-01  1.12022579E+00
  14   14   14     H    1   --   5.41898431E+01  1.17106610E+00  2.08817326E-01  1.16584029E+00
  15   15   15     H    1   --   5.35625801E+01  1.18144624E+00  1.65655820E-01  1.17662966E+00
  16   16   16     H    1   --   4.33038287E+01  1.12004409E+00  4.76652259E-01  1.11399230E+00
  17   17   17     H    1   --   5.42367016E+01  1.17138428E+00  2.08700169E-01  1.16616037E+00
  18   18   18     H    1   --   5.33764676E+01  1.18554376E+00  1.99962865E-01  1.18041412E+00
  19   19   19     H    1   --   5.14202183E+01  1.01407795E+00  1.38825492E-02  1.01349602E+00
  20   20   20     H    1   --   5.29866021E+01  1.00504569E+00 -9.59647529E-03  1.00457651E+00
  21   21   21     H    1   --   5.65584994E+01  1.01436189E+00 -1.90561537E-03  1.01393124E+00
  22   22   22     H    1   --   5.15291620E+01  1.01402616E+00  1.29762982E-02  1.01344644E+00
  23   23   23     H    1   --   5.28691368E+01  1.00524204E+00 -9.53602443E-03  1.00476237E+00
  24   24   24     H    1   --   5.66397989E+01  1.01413311E+00 -1.19112810E-03  1.01370247E+00
  25   25   25     H    1   --   4.31523714E+01  1.12144862E+00  3.01411449E-01  1.11520975E+00
  26   26   26     H    1   --   4.35126760E+01  1.14978903E+00  2.98266942E-01  1.14354403E+00
  27   27   27     H    1   --   5.52820483E+01  1.17611485E+00  2.00233839E-01  1.17091619E+00
  28   28   28     H    1   --   4.83855207E+01  1.13514761E+00  2.55720009E-01  1.12931088E+00
  29   29   29     H    1   --   4.59608954E+01  1.13991973E+00  2.89062421E-01  1.13373405E+00
  30   30   30     H    1   --   5.53353063E+01  1.17645943E+00  2.01781801E-01  1.17125450E+00
  31   31   31     H    1   --   4.32542585E+01  1.12008316E+00  4.76525310E-01  1.11403812E+00
  32   32   32     H    1   --   5.02587899E+01  1.16786779E+00  2.23039201E-01  1.16265699E+00
  33   33   33     H    1   --   5.33997382E+01  1.18554541E+00  1.99921536E-01  1.18041565E+00
  34   34   34     H    1   --   4.44029600E+01  1.12635787E+00  4.69081292E-01  1.12029032E+00
  35   35   35     H    1   --   5.03091717E+01  1.16803925E+00  2.35170094E-01  1.16283058E+00
  36   36   36     H    1   --   5.36511091E+01  1.18122026E+00  1.65413042E-01  1.17639896E+00
  37   37   37     Zn   30  --   1.34462402E+02  2.89990434E+01 -6.37412146E-01  1.19009650E+01
  38   38   38     Zn   30  --   1.37592415E+02  2.93770364E+01 -8.12556800E-01  1.18717266E+01
  39   39   39     Zn   30  --   1.30983960E+02  2.89754361E+01 -4.28055694E-01  1.19274779E+01
  40   40   40     Zn   30  --   1.34472613E+02  2.89906711E+01 -6.37585755E-01  1.19009710E+01
  41   41   41     Zn   30  --   1.27673382E+02  2.94786776E+01 -4.37296625E-01  1.19188765E+01
  42   42   42     Zn   30  --   1.30224181E+02  3.47968034E+01 -9.49479535E-01  1.18732928E+01
  43   43   43     Zn   30  --   1.33887721E+02  2.90021930E+01 -6.19656119E-01  1.19010337E+01
  44   44   44     Zn   30  --   1.30197997E+02  3.02137204E+01 -8.95628899E-01  1.18729875E+01
  45   45   45     Zn   30  --   1.27690241E+02  2.93744000E+01 -4.40305740E-01  1.19187481E+01
  46   46   46     Zn   30  --   1.33900672E+02  2.94337457E+01 -6.19150694E-01  1.19011610E+01
  47   47   47     Zn   30  --   1.31086247E+02  2.89115996E+01 -4.28997053E-01  1.19267178E+01
  48   48   48     Zn   30  --   1.37564311E+02  2.93597838E+01 -8.11767114E-01  1.18712803E+01
  49   49   49     Rb   37  --   2.67291957E+02  3.53865046E+01  1.04891389E+00  8.73702688E+00
  50   50   50     Rb   37  --   2.74857703E+02  3.53913499E+01  7.52891110E-01  8.67646228E+00
  51   51   51     Rb   37  --   2.67550675E+02  3.53593959E+01  1.04963274E+00  8.73648696E+00
  52   52   52     Rb   37  --   2.75250419E+02  3.53273104E+01  7.54010210E-01  8.67638671E+00
  53   53   53     Cs   55  --   3.18647549E+02  5.32120305E+01  1.09550025E+00  8.70842687E+00
  54   54   54     Cs   55  --   3.25438314E+02  5.32873446E+01  8.92190968E-01  8.67848710E+00
  55   55   55     Cs   55  --   3.19284579E+02  5.32134703E+01  1.09721572E+00  8.70817239E+00
  56   56   56     Cs   55  --   3.25553786E+02  5.33274710E+01  8.91548565E-01  8.67842215E+00
  57   57   57     Au   79  --   1.51517814E+02  7.98050540E+01 -1.59361823E+00  1.89909759E+01
  58   58   58     Au   79  --   1.51544579E+02  7.95137485E+01 -1.59761332E+00  1.89909770E+01
  59   59   59     Au   79  --   1.51137137E+02  7.76766959E+01 -1.57877622E+00  1.89928434E+01
  60   60   60     Au   79  --   1.51087807E+02  7.82274677E+01 -1.58355484E+00  1.89927846E+01
------------------------------------------------------------------------------------------------
  Sum                            6.45256257E+03  1.06642771E+03 -1.53378421E-10  3.28000000E+02
```

critic2 took 48.3 s, reading the grids included, with 16 threads (Intel(R) Xeon(R) Processor).

| Element | Valence | Mean N | Hirshfeld charge (e) | Bader charge (e) |
| --- | --- | --- | --- | --- |
| Cs | 9 | 8.693 | +0.307 | +0.823 |
| Rb | 9 | 8.707 | +0.293 | +0.831 |
| Zn | 12 | 11.899 | +0.101 | +0.550 |
| H | 1 | 1.101 | -0.101 | -0.295 |
| Au | 19 | 18.992 | +0.008 | -0.645 |

The nominal charges are oxidation states that were assumed with the composition, and not calculated, so they need not be this structure's. Against them the mean Bader charges are Cs +0.82 for +1 (82%), Rb +0.83 for +1 (83%), Zn +0.55 for +2 (28%), H -0.30 for -1 (30%) and Au -0.64 for +1 (the opposite sign).

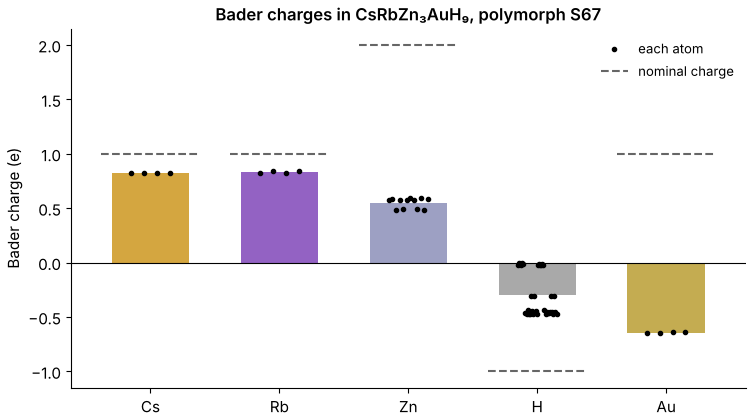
The Bader charge of each atom (dots) and each element's mean (bars), with the assumed nominal charges (dashed).

Neighbours are pairs with no third atom in the sphere that they span, and within 1.2 times either atom's nearest distance, with each distance scaled by the two covalent radii. A contact with under a fifth of the density of the densest one between the same elements is left out, as is one whose line dips twice. Along each pair's straight line the density of all electrons was interpolated, and its least value found. That lies close to the bond critical point of an unbent bond. It is low where closed shells touch, and higher where electrons are shared. Its place divides the distance into two radii.

| Pair | Distance (Å) | In the cell | Least density (e/Å³) | First radius (Å) | Second radius (Å) |
| --- | --- | --- | --- | --- | --- |
| H2–H4 | 0.751 | 1 | 1.812 | 0.38 | 0.38 |
| H1–H5 | 0.752 | 1 | 1.808 | 0.38 | 0.38 |
| H20–H22 | 0.753 | 1 | 1.810 | 0.38 | 0.38 |
| H21–H6 | 0.753 | 1 | 1.810 | 0.38 | 0.38 |
| H24–H3 | 0.753 | 1 | 1.810 | 0.38 | 0.38 |
| H19–H23 | 0.754 | 1 | 1.806 | 0.38 | 0.38 |
| H13–Au3 | 1.753 | 1 | 0.716 | 0.58 | 1.17 |
| H34–Au4 | 1.754 | 1 | 0.716 | 0.58 | 1.18 |
| H16–Au2 | 1.755 | 1 | 0.713 | 0.58 | 1.18 |
| H31–Au1 | 1.755 | 1 | 0.713 | 0.58 | 1.18 |
| Zn6–H35 | 1.578 | 1 | 0.722 | 0.98 | 0.60 |
| Zn8–H32 | 1.578 | 1 | 0.722 | 0.98 | 0.60 |
| Zn2–H14 | 1.579 | 1 | 0.720 | 0.96 | 0.62 |
| Zn12–H17 | 1.579 | 1 | 0.719 | 0.96 | 0.62 |
| Zn7–H27 | 1.591 | 1 | 0.704 | 0.99 | 0.60 |
| Zn10–H30 | 1.591 | 1 | 0.705 | 0.99 | 0.60 |
| Zn5–H18 | 1.599 | 1 | 0.692 | 0.98 | 0.62 |
| Zn9–H33 | 1.599 | 1 | 0.692 | 0.98 | 0.62 |
| Zn1–H9 | 1.601 | 1 | 0.689 | 0.99 | 0.61 |
| Zn4–H12 | 1.601 | 1 | 0.689 | 0.99 | 0.61 |
| Zn3–H15 | 1.611 | 1 | 0.668 | 1.00 | 0.61 |
| Zn11–H36 | 1.611 | 1 | 0.669 | 1.00 | 0.61 |
| Zn2–H8 | 1.697 | 1 | 0.554 | 1.04 | 0.66 |
| Zn6–H11 | 1.698 | 1 | 0.553 | 1.02 | 0.68 |
| Zn8–H26 | 1.698 | 1 | 0.553 | 1.02 | 0.68 |
| Zn12–H29 | 1.698 | 1 | 0.554 | 1.04 | 0.66 |
| Zn1–H7 | 1.718 | 1 | 0.535 | 1.03 | 0.69 |
| Zn4–H28 | 1.718 | 1 | 0.535 | 1.03 | 0.69 |
| Zn7–H25 | 1.730 | 1 | 0.520 | 1.04 | 0.69 |
| Zn8–H25 | 1.730 | 1 | 0.520 | 1.04 | 0.69 |
| Zn10–H10 | 1.730 | 1 | 0.520 | 1.04 | 0.69 |
| Zn6–H10 | 1.731 | 1 | 0.519 | 1.04 | 0.69 |
| Zn11–H29 | 1.787 | 1 | 0.458 | 1.05 | 0.73 |
| Zn3–H8 | 1.788 | 1 | 0.457 | 1.05 | 0.73 |
| Zn5–H11 | 1.796 | 1 | 0.451 | 1.06 | 0.74 |
| Zn9–H26 | 1.796 | 1 | 0.451 | 1.06 | 0.74 |
| Zn12–H28 | 1.798 | 1 | 0.451 | 1.06 | 0.74 |
| Zn2–H7 | 1.799 | 1 | 0.450 | 1.06 | 0.74 |
| Zn1–H31 | 1.829 | 1 | 0.432 | 1.08 | 0.75 |
| Zn4–H16 | 1.829 | 1 | 0.432 | 1.08 | 0.75 |
| Zn10–H34 | 1.838 | 1 | 0.424 | 1.08 | 0.75 |
| Zn7–H13 | 1.839 | 1 | 0.423 | 1.09 | 0.75 |
| Zn7–Au2 | 2.578 | 1 | 0.372 | 1.13 | 1.44 |
| Zn10–Au1 | 2.578 | 1 | 0.372 | 1.13 | 1.44 |
| Zn4–Au3 | 2.598 | 1 | 0.349 | 1.17 | 1.43 |
| Zn1–Au4 | 2.599 | 1 | 0.349 | 1.17 | 1.43 |
| Zn2–Au4 | 2.601 | 1 | 0.370 | 1.14 | 1.46 |
| Zn12–Au3 | 2.601 | 1 | 0.369 | 1.14 | 1.46 |
| Zn6–Au1 | 2.610 | 1 | 0.358 | 1.15 | 1.46 |
| Zn8–Au2 | 2.611 | 1 | 0.357 | 1.15 | 1.46 |
| Zn3–Au3 | 2.640 | 1 | 0.335 | 1.16 | 1.48 |
| Zn11–Au4 | 2.642 | 1 | 0.333 | 1.16 | 1.48 |
| Zn5–Au2 | 2.644 | 1 | 0.327 | 1.16 | 1.48 |
| Zn9–Au1 | 2.645 | 1 | 0.327 | 1.16 | 1.48 |
| Zn3–Au4 | 2.707 | 1 | 0.308 | 1.19 | 1.52 |
| Zn11–Au3 | 2.711 | 1 | 0.306 | 1.19 | 1.52 |
| Zn9–Au2 | 2.725 | 1 | 0.299 | 1.23 | 1.50 |
| Zn5–Au1 | 2.726 | 1 | 0.298 | 1.23 | 1.50 |
| Zn11–Zn3 | 2.489 | 1 | 0.310 | 1.24 | 1.24 |
| Zn5–Zn9 | 2.494 | 1 | 0.307 | 1.25 | 1.25 |
| Rb1–Au4 | 3.259 | 1 | 0.102 | 1.56 | 1.69 |
| Rb3–Au3 | 3.260 | 1 | 0.102 | 1.56 | 1.70 |
| Rb1–Au2 | 3.481 | 1 | 0.067 | 1.67 | 1.81 |
| Rb3–Au1 | 3.486 | 1 | 0.067 | 1.67 | 1.81 |
| Cs1–Au1 | 3.523 | 1 | 0.084 | 1.76 | 1.76 |
| Cs3–Au2 | 3.527 | 1 | 0.084 | 1.76 | 1.76 |
| Cs3–Au4 | 3.834 | 1 | 0.048 | 1.92 | 1.92 |
| Cs1–Au3 | 3.836 | 1 | 0.047 | 1.92 | 1.92 |
| Rb3–H33 | 2.781 | 1 | 0.081 | 1.61 | 1.17 |
| Rb1–H18 | 2.782 | 1 | 0.081 | 1.61 | 1.17 |
| Rb2–H32 | 2.822 | 1 | 0.070 | 1.64 | 1.19 |
| Rb4–H35 | 2.823 | 1 | 0.070 | 1.64 | 1.19 |
| Rb4–H12 | 2.830 | 1 | 0.077 | 1.61 | 1.22 |
| Rb2–H9 | 2.832 | 1 | 0.077 | 1.61 | 1.22 |
| Rb1–H32 | 2.862 | 1 | 0.069 | 1.63 | 1.23 |
| Rb3–H35 | 2.863 | 1 | 0.069 | 1.63 | 1.23 |
| Rb4–H36 | 2.877 | 1 | 0.066 | 1.64 | 1.24 |
| Rb2–H15 | 2.880 | 1 | 0.066 | 1.64 | 1.24 |
| Rb2–H11 | 2.886 | 1 | 0.062 | 1.67 | 1.21 |
| Rb4–H26 | 2.887 | 1 | 0.062 | 1.67 | 1.21 |
| Rb2–H24 | 2.940 | 1 | 0.051 | 1.68 | 1.26 |
| Rb4–H21 | 2.942 | 1 | 0.051 | 1.68 | 1.27 |
| Rb2–H16 | 2.948 | 1 | 0.054 | 1.71 | 1.24 |
| Rb4–H31 | 2.948 | 1 | 0.054 | 1.71 | 1.24 |
| Rb1–H12 | 2.950 | 1 | 0.060 | 1.68 | 1.27 |
| Rb3–H9 | 2.950 | 1 | 0.060 | 1.68 | 1.27 |
| Rb2–H3 | 2.967 | 1 | 0.051 | 1.69 | 1.28 |
| Rb4–H6 | 2.977 | 1 | 0.050 | 1.70 | 1.28 |
| Rb3–H1 | 3.049 | 1 | 0.034 | 1.77 | 1.28 |
| Rb2–H19 | 3.051 | 1 | 0.035 | 1.77 | 1.28 |
| Rb1–H4 | 3.054 | 1 | 0.034 | 1.77 | 1.28 |
| Rb2–H7 | 3.057 | 1 | 0.051 | 1.71 | 1.35 |
| Rb4–H22 | 3.062 | 1 | 0.034 | 1.78 | 1.29 |
| Rb4–H28 | 3.063 | 1 | 0.051 | 1.72 | 1.35 |
| Rb4–H23 | 3.206 | 1 | 0.030 | 1.80 | 1.41 |
| Rb2–H22 | 3.207 | 1 | 0.030 | 1.80 | 1.41 |
| Rb2–H20 | 3.209 | 1 | 0.030 | 1.80 | 1.41 |
| Rb4–H19 | 3.209 | 1 | 0.030 | 1.80 | 1.41 |
| Cs2–H30 | 2.965 | 1 | 0.080 | 1.78 | 1.19 |
| Cs4–H27 | 2.974 | 1 | 0.079 | 1.78 | 1.19 |
| Cs1–H27 | 2.975 | 1 | 0.075 | 1.78 | 1.19 |
| Cs3–H30 | 2.979 | 1 | 0.074 | 1.79 | 1.19 |
| Cs4–H34 | 2.980 | 1 | 0.072 | 1.82 | 1.16 |
| Cs2–H13 | 2.983 | 1 | 0.072 | 1.82 | 1.16 |
| Cs3–H22 | 2.995 | 1 | 0.057 | 1.83 | 1.17 |
| Cs1–H19 | 2.996 | 1 | 0.056 | 1.83 | 1.17 |
| Cs2–H17 | 3.004 | 1 | 0.069 | 1.80 | 1.20 |
| Cs4–H14 | 3.009 | 1 | 0.068 | 1.81 | 1.20 |
| Cs1–H18 | 3.081 | 1 | 0.068 | 1.82 | 1.26 |
| Cs3–H33 | 3.082 | 1 | 0.067 | 1.82 | 1.26 |
| Cs1–H15 | 3.095 | 1 | 0.061 | 1.83 | 1.27 |
| Cs2–H18 | 3.103 | 1 | 0.063 | 1.83 | 1.27 |
| Cs3–H36 | 3.106 | 1 | 0.060 | 1.83 | 1.27 |
| Cs4–H33 | 3.108 | 1 | 0.062 | 1.83 | 1.27 |
| Cs3–H14 | 3.116 | 1 | 0.060 | 1.84 | 1.28 |
| Cs1–H17 | 3.119 | 1 | 0.059 | 1.84 | 1.28 |
| Cs4–H29 | 3.128 | 1 | 0.056 | 1.88 | 1.25 |
| Cs2–H8 | 3.135 | 1 | 0.055 | 1.88 | 1.25 |
| Cs2–H11 | 3.171 | 1 | 0.057 | 1.87 | 1.30 |
| Cs4–H26 | 3.173 | 1 | 0.057 | 1.87 | 1.30 |
| Cs2–H24 | 3.202 | 1 | 0.042 | 1.89 | 1.31 |
| Cs4–H21 | 3.211 | 1 | 0.041 | 1.89 | 1.32 |
| Cs2–H3 | 3.217 | 1 | 0.042 | 1.90 | 1.32 |
| Cs2–H1 | 3.224 | 1 | 0.037 | 1.97 | 1.26 |
| Cs4–H6 | 3.226 | 1 | 0.041 | 1.90 | 1.32 |
| Cs4–H4 | 3.231 | 1 | 0.036 | 1.94 | 1.29 |
| Cs4–H25 | 3.303 | 1 | 0.047 | 1.92 | 1.39 |
| Cs2–H10 | 3.307 | 1 | 0.047 | 1.92 | 1.39 |
| Cs2–H4 | 3.363 | 1 | 0.027 | 2.02 | 1.35 |
| Cs4–H1 | 3.368 | 1 | 0.027 | 2.02 | 1.35 |
| Cs1–H6 | 3.510 | 1 | 0.021 | 2.07 | 1.44 |
| Cs3–H3 | 3.560 | 1 | 0.019 | 2.10 | 1.46 |
| Cs2–H25 | 3.724 | 1 | 0.027 | 2.09 | 1.64 |
| Rb1–Zn11 | 4.154 | 1 | 0.037 | 1.87 | 2.28 |
| Rb3–Zn3 | 4.154 | 1 | 0.037 | 1.87 | 2.28 |
| Cs1–Zn9 | 4.386 | 1 | 0.033 | 2.11 | 2.28 |
| Cs3–Zn5 | 4.393 | 1 | 0.033 | 2.11 | 2.28 |
| Cs1–Cs3 | 4.050 | 1 | 0.029 | 2.02 | 2.02 |
| Cs4–Rb4 | 4.155 | 1 | 0.016 | 2.20 | 1.95 |
| Cs2–Rb2 | 4.156 | 1 | 0.016 | 2.20 | 1.95 |
| Rb1–Rb3 | 4.023 | 1 | 0.014 | 2.01 | 2.01 |

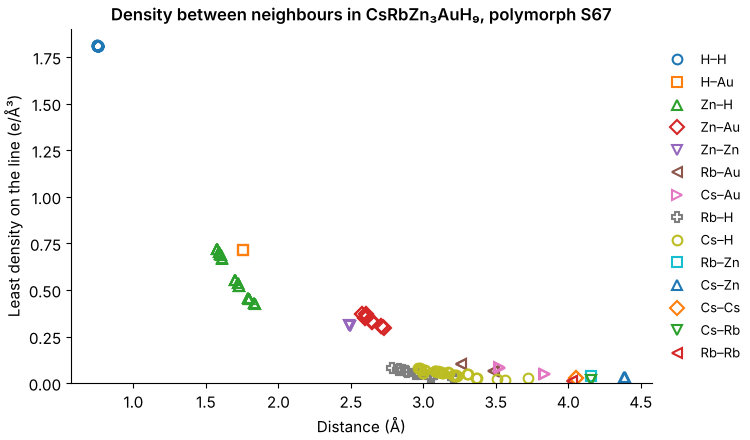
The least electron density on the straight line between each pair of neighbours, against their distance.

This is the density in e/Å³ along the densest contact of each pair of elements, against the share of the way from the first atom to the second.

| Share | H–H, 0.75 Å | H–Au, 1.75 Å | Zn–H, 1.58 Å | Zn–Au, 2.58 Å | Zn–Zn, 2.49 Å | Rb–Au, 3.26 Å | Cs–Au, 3.52 Å | Rb–H, 2.78 Å | Cs–H, 2.97 Å | Rb–Zn, 4.15 Å | Cs–Zn, 4.39 Å | Cs–Cs, 4.05 Å | Cs–Rb, 4.16 Å | Rb–Rb, 4.02 Å |
| --- | --- | --- | --- | --- | --- | --- | --- | --- | --- | --- | --- | --- | --- | --- |
| 0.15 | 2.34 | 1.17 | 59.3 | 21.2 | 23.7 | 5.29 | 8.45 | 10.7 | 18.4 | 2.64 | 3.07 | 4.34 | 3.86 | 2.85 |
| 0.20 | 2.18 | 0.952 | 37.4 | 6.77 | 7.92 | 2.38 | 2.37 | 3.48 | 4.86 | 1.25 | 1.22 | 1.54 | 1.43 | 1.39 |
| 0.25 | 2.05 | 0.807 | 19.9 | 2.3 | 2.74 | 1.33 | 1.2 | 2.05 | 2 | 0.516 | 0.575 | 0.789 | 0.718 | 0.605 |
| 0.30 | 1.96 | 0.729 | 9.82 | 0.962 | 1.13 | 0.679 | 0.665 | 1.22 | 1.17 | 0.2 | 0.249 | 0.379 | 0.334 | 0.241 |
| 0.35 | 1.89 | 0.724 | 4.87 | 0.538 | 0.599 | 0.333 | 0.349 | 0.685 | 0.704 | 0.0826 | 0.106 | 0.172 | 0.147 | 0.0941 |
| 0.40 | 1.84 | 0.809 | 2.56 | 0.401 | 0.406 | 0.172 | 0.183 | 0.368 | 0.407 | 0.0445 | 0.0512 | 0.0772 | 0.0639 | 0.0382 |
| 0.45 | 1.82 | 1.02 | 1.49 | 0.372 | 0.33 | 0.111 | 0.107 | 0.199 | 0.232 | 0.0367 | 0.0347 | 0.0386 | 0.0296 | 0.0186 |
| 0.50 | 1.81 | 1.46 | 1.01 | 0.409 | 0.31 | 0.106 | 0.0844 | 0.117 | 0.136 | 0.0408 | 0.0342 | 0.0285 | 0.0175 | 0.0138 |
| 0.55 | 1.82 | 2.27 | 0.795 | 0.52 | 0.33 | 0.146 | 0.102 | 0.0851 | 0.0919 | 0.0517 | 0.0424 | 0.0386 | 0.0176 | 0.0185 |
| 0.60 | 1.85 | 3.77 | 0.724 | 0.766 | 0.406 | 0.243 | 0.163 | 0.0831 | 0.0804 | 0.0691 | 0.0574 | 0.0772 | 0.0312 | 0.0381 |
| 0.65 | 1.89 | 6.4 | 0.734 | 1.31 | 0.599 | 0.45 | 0.303 | 0.104 | 0.0931 | 0.0971 | 0.0823 | 0.172 | 0.076 | 0.0941 |
| 0.70 | 1.96 | 10.8 | 0.802 | 2.53 | 1.13 | 0.929 | 0.635 | 0.149 | 0.131 | 0.147 | 0.126 | 0.379 | 0.2 | 0.241 |
| 0.75 | 2.06 | 18.5 | 0.924 | 5.34 | 2.74 | 2.12 | 1.49 | 0.227 | 0.201 | 0.266 | 0.221 | 0.789 | 0.522 | 0.605 |
| 0.80 | 2.19 | 40.9 | 1.1 | 11.4 | 7.92 | 5.26 | 3.89 | 0.355 | 0.319 | 0.662 | 0.522 | 1.54 | 1.26 | 1.39 |
| 0.85 | 2.35 | 145 | 1.34 | 27.8 | 23.7 | 13.3 | 10.6 | 0.581 | 0.533 | 2.73 | 2.08 | 4.34 | 2.64 | 2.85 |

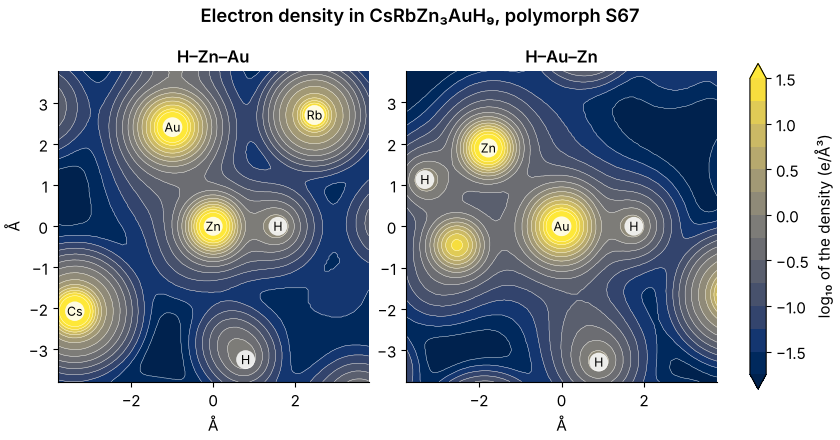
The density of all electrons in planes through H–Zn–Au and H–Au–Zn, with contours a quarter of a decade apart. Atoms within 0.35 Å of a plane are labelled.

The electron localisation function, ELF, is near 1 where electrons pair, 0.5 in a uniform gas, and near 0 between closed shells. It was found from the smooth valence orbitals on a grid of 60×60×64 points, so it is only qualitative near a nucleus, and means nothing inside the cores. These are its values along the same lines.

| Share | H–H | H–Au | Zn–H | Zn–Au | Zn–Zn | Rb–Au | Cs–Au | Rb–H | Cs–H | Rb–Zn | Cs–Zn | Cs–Cs | Cs–Rb | Rb–Rb |
| --- | --- | --- | --- | --- | --- | --- | --- | --- | --- | --- | --- | --- | --- | --- |
| 0.25 | 1.00 | 0.79 | 0.01 | 0.14 | 0.13 | 0.88 | 0.90 | 0.89 | 0.89 | 0.81 | 0.87 | 0.90 | 0.89 | 0.85 |
| 0.30 | 1.00 | 0.58 | 0.04 | 0.20 | 0.20 | 0.83 | 0.87 | 0.88 | 0.91 | 0.53 | 0.73 | 0.85 | 0.83 | 0.72 |
| 0.35 | 1.00 | 0.38 | 0.09 | 0.20 | 0.23 | 0.60 | 0.77 | 0.84 | 0.88 | 0.13 | 0.35 | 0.73 | 0.69 | 0.43 |
| 0.40 | 1.00 | 0.28 | 0.16 | 0.22 | 0.23 | 0.21 | 0.44 | 0.70 | 0.81 | 0.03 | 0.06 | 0.35 | 0.36 | 0.10 |
| 0.45 | 1.00 | 0.28 | 0.22 | 0.31 | 0.30 | 0.06 | 0.11 | 0.39 | 0.61 | 0.03 | 0.03 | 0.05 | 0.07 | 0.01 |
| 0.50 | 1.00 | 0.33 | 0.29 | 0.37 | 0.35 | 0.06 | 0.05 | 0.11 | 0.26 | 0.09 | 0.05 | 0.01 | 0.01 | 0.01 |
| 0.55 | 1.00 | 0.42 | 0.35 | 0.35 | 0.30 | 0.17 | 0.10 | 0.05 | 0.08 | 0.18 | 0.11 | 0.04 | 0.01 | 0.01 |
| 0.60 | 1.00 | 0.51 | 0.47 | 0.34 | 0.23 | 0.30 | 0.23 | 0.08 | 0.07 | 0.23 | 0.17 | 0.36 | 0.05 | 0.10 |
| 0.65 | 1.00 | 0.58 | 0.65 | 0.39 | 0.23 | 0.38 | 0.33 | 0.34 | 0.21 | 0.25 | 0.21 | 0.73 | 0.32 | 0.44 |
| 0.70 | 1.00 | 0.62 | 0.83 | 0.48 | 0.20 | 0.44 | 0.40 | 0.79 | 0.65 | 0.22 | 0.22 | 0.85 | 0.68 | 0.72 |
| 0.75 | 1.00 | 0.63 | 0.95 | 0.57 | 0.13 | 0.52 | 0.48 | 0.98 | 0.94 | 0.18 | 0.18 | 0.90 | 0.84 | 0.85 |

| Pair | Mean ELF where the density is least |
| --- | --- |
| H–H | 1.00 |
| H–Au | 0.45 |
| Zn–H | 0.42 |
| Zn–Au | 0.29 |
| Zn–Zn | 0.35 |
| Rb–Au | 0.04 |
| Cs–Au | 0.04 |
| Rb–H | 0.03 |
| Cs–H | 0.04 |
| Rb–Zn | 0.04 |
| Cs–Zn | 0.04 |
| Cs–Cs | 0.01 |
| Cs–Rb | 0.01 |
| Rb–Rb | 0.01 |

Its maxima above 0.6 that lie over 0.45 Å from every nucleus mark bonding pairs, lone pairs, or the closed outer shell of an anion or a cation. One this close to a heavy atom can lie inside its core. In a void with almost no density the function is unreliable. Those over 0.5 Å beyond the nearest atom's covalent radius aren't listed. This is the highest beside each site.

| Nearest site | ELF | Fractional position | Distance (Å) | Next nearest | Its distance (Å) |
| --- | --- | --- | --- | --- | --- |
| H1 | 1.00 | 0.700 0.683 0.953 | 0.47 | H5 | 0.60 |
| Cs4 | 0.91 | 0.683 0.600 0.281 | 0.90 | H33 | 2.41 |
| Cs2 | 0.91 | 0.433 0.383 0.609 | 0.88 | H30 | 2.37 |
| Cs3 | 0.91 | 0.117 0.683 0.312 | 0.88 | H33 | 2.48 |
| Cs1 | 0.91 | 0.000 0.300 0.594 | 0.91 | H18 | 2.34 |
| Rb2 | 0.90 | 0.667 0.050 0.766 | 0.76 | H9 | 2.22 |
| Rb1 | 0.90 | 0.050 0.183 0.812 | 0.74 | H32 | 2.46 |
| Rb4 | 0.90 | 0.433 0.917 0.141 | 0.77 | H12 | 2.28 |
| Rb3 | 0.90 | 0.067 0.817 0.109 | 0.78 | H35 | 2.32 |
| Au3 | 0.64 | 0.000 0.683 0.797 | 0.50 | H13 | 1.50 |
| Au4 | 0.64 | 0.050 0.333 0.141 | 0.54 | H34 | 2.12 |
| Au2 | 0.63 | 0.117 0.883 0.656 | 0.48 | H16 | 1.32 |
| Au1 | 0.63 | 0.017 0.167 0.266 | 0.51 | H31 | 1.64 |

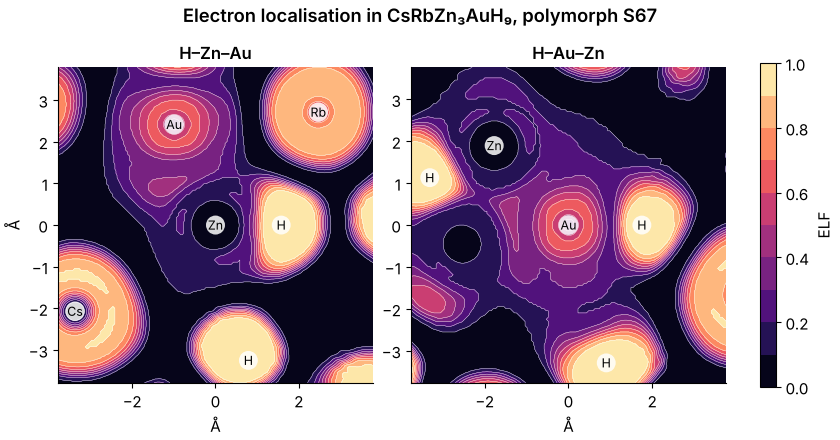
The electron localisation function of the valence electrons in planes through H–Zn–Au and H–Au–Zn. Atoms within 0.35 Å of a plane are labelled, and values inside their cores mean nothing. Any specks or ragged edges where the density is low are numerical noise.

VASP averages an electron's electrostatic energy in the smooth density over a small sphere round each nucleus. Between atoms of one element, a lower energy tends to bind the core electrons more tightly. It isn't a core level, which also feels exchange and correlation, and the true shape of the atom's own shells inside its sphere. So calculated core levels can split by more or less. These are VASP's values in eV, with the atoms in order of atomic number.

```
 average (electrostatic) potential at core
       1 -36.2510       2 -36.2112       3 -35.9797       4 -36.2539       5 -36.2079
       6 -35.9819       7 -33.8979       8 -33.7883       9 -33.2449      10 -33.9944
      11 -33.9131      12 -33.2471      13 -34.3029      14 -33.1220      15 -32.9476
      16 -34.4846      17 -33.1280      18 -33.0592      19 -36.2833      20 -36.2545
      21 -35.9984      22 -36.2868      23 -36.2507      24 -35.9964      25 -33.9915
      26 -33.9110      27 -33.0875      28 -33.8982      29 -33.7959      30 -33.0926
      31 -34.4853      32 -33.3003      33 -33.0553      34 -34.3067      35 -33.3020
      36 -32.9530      37 -72.1212      38 -72.0017      39 -71.7783      40 -72.1212
      41 -71.9128      42 -72.1107      43 -72.0076      44 -72.1086      45 -71.9108
      46 -72.0113      47 -71.7823      48 -72.0069      49 -60.0009      50 -60.2096
      51 -60.0057      52 -60.2126      53 -77.2530      54 -77.1295      55 -77.2548
      56 -77.1287      57 -98.3816      58 -98.3803      59 -98.3110      60 -98.3112
```

| Site | Energy at the core (eV) | Below the element's mean (eV) | Madelung potential of the Bader charges (V) | Of the nominal charges (V) |
| --- | --- | --- | --- | --- |
| Cs1 | -77.253 | +0.06 | -5.52 | -5.53 |
| Cs2 | -77.129 | -0.06 | -5.99 | -16.14 |
| Cs3 | -77.255 | +0.06 | -5.52 | -5.47 |
| Cs4 | -77.129 | -0.06 | -5.99 | -16.12 |
| Rb1 | -60.001 | -0.11 | -5.92 | -2.36 |
| Rb2 | -60.210 | +0.10 | -6.15 | -17.70 |
| Rb3 | -60.006 | -0.10 | -5.91 | -2.39 |
| Rb4 | -60.213 | +0.11 | -6.14 | -17.64 |
| Zn1 | -72.121 | +0.13 | -7.93 | -13.16 |
| Zn2 | -72.002 | +0.01 | -7.64 | -15.99 |
| Zn3 | -71.778 | -0.21 | -6.00 | -6.05 |
| Zn4 | -72.121 | +0.13 | -7.93 | -13.13 |
| Zn5 | -71.913 | -0.08 | -5.84 | -6.01 |
| Zn6 | -72.111 | +0.12 | -7.39 | -17.60 |
| Zn7 | -72.008 | +0.02 | -8.18 | -14.72 |
| Zn8 | -72.109 | +0.12 | -7.40 | -17.69 |
| Zn9 | -71.911 | -0.08 | -5.85 | -6.01 |
| Zn10 | -72.011 | +0.02 | -8.19 | -14.68 |
| Zn11 | -71.782 | -0.21 | -6.00 | -6.06 |
| Zn12 | -72.007 | +0.02 | -7.65 | -15.96 |
| H1 | -36.251 | +1.80 | -0.03 | -15.49 |
| H2 | -36.211 | +1.76 | – | -16.54 |
| H3 | -35.980 | +1.53 | -0.70 | -18.42 |
| H4 | -36.254 | +1.80 | -0.03 | -15.46 |
| H5 | -36.208 | +1.76 | – | -16.59 |
| H6 | -35.982 | +1.53 | -0.70 | -18.31 |
| H7 | -33.898 | -0.55 | +5.08 | +11.04 |
| H8 | -33.788 | -0.66 | +5.02 | +14.21 |
| H9 | -33.245 | -1.21 | +5.15 | +13.55 |
| H10 | -33.994 | -0.46 | +4.66 | +7.40 |
| H11 | -33.913 | -0.54 | +5.57 | +13.88 |
| H12 | -33.247 | -1.20 | +5.15 | +13.65 |
| H13 | -34.303 | -0.15 | +1.08 | +16.15 |
| H14 | -33.122 | -1.33 | +4.73 | +10.66 |
| H15 | -32.948 | -1.50 | +4.99 | +14.84 |
| H16 | -34.485 | +0.03 | +1.31 | +17.70 |
| H17 | -33.128 | -1.32 | +4.75 | +10.75 |
| H18 | -33.059 | -1.39 | +5.31 | +17.11 |
| H19 | -36.283 | +1.83 | +0.02 | -19.82 |
| H20 | -36.255 | +1.80 | -0.37 | -20.66 |
| H21 | -35.998 | +1.55 | -0.64 | -20.15 |
| H22 | -36.287 | +1.83 | 0.00 | -19.80 |
| H23 | -36.251 | +1.80 | -0.38 | -20.66 |
| H24 | -35.996 | +1.54 | -0.65 | -20.16 |
| H25 | -33.992 | -0.46 | +4.66 | +7.36 |
| H26 | -33.911 | -0.54 | +5.57 | +13.88 |
| H27 | -33.087 | -1.36 | +4.55 | +9.88 |
| H28 | -33.898 | -0.55 | +5.07 | +11.04 |
| H29 | -33.796 | -0.66 | +5.03 | +14.24 |
| H30 | -33.093 | -1.36 | +4.56 | +9.99 |
| H31 | -34.485 | +0.03 | +1.32 | +17.69 |
| H32 | -33.300 | -1.15 | +5.18 | +9.02 |
| H33 | -33.055 | -1.40 | +5.30 | +17.11 |
| H34 | -34.307 | -0.15 | +1.10 | +16.24 |
| H35 | -33.302 | -1.15 | +5.20 | +9.16 |
| H36 | -32.953 | -1.50 | +4.99 | +14.84 |
| Au1 | -98.382 | +0.04 | +4.28 | +8.23 |
| Au2 | -98.380 | +0.03 | +4.28 | +8.22 |
| Au3 | -98.311 | -0.04 | +4.04 | +8.07 |
| Au4 | -98.311 | -0.03 | +4.04 | +8.09 |

The Madelung potentials are Ewald sums over point charges at the other nuclei. A higher one binds electrons more tightly, but it leaves out the atom's own charge and the shapes of its neighbours, so it need not follow small shifts. Their energy, E = ½ Σ qV, is -1.21 eV per atom with the Bader charges and -3.62 with the nominal ones.

## Thermal expansion and heat capacity of polymorph S67

The phonons here are calculated in the learned interatomic potential that was used for the structure search.

A harmonic crystal doesn't expand. A real one does because its frequencies change with strain, so that straining it can lower the phonons' free energy at the cost of some elastic energy. Two routes are taken. The first expands to first order about the static structure, which gives every direction. The second finds the least of the free energy over several volumes, which also gives the bulk modulus against temperature, but it keeps the static shape of the cell at each volume. Neither includes the change of frequency that the phonons' own amplitudes bring.

### Polymorph S67

The structure (P1, 60 atoms) was taken from DFT and relaxed again in the learned potential, since phonons need a structure at rest in the forces that are used. Its volume went from 15.936 to 16.321 Å³ per atom, a change of 2.4%, and the furthest that an atom moved within the cell was 0.925 Å. The conventional cell is then a = 10.089, b = 10.288 and c = 10.803 Å, with α = 94.6°, β = 107.7° and γ = 110.4°.

The force constants come from moving each of the 60 atoms of the primitive cell by ±0.02 Å along three axes, in a supercell of 360 atoms whose shortest repeat is 18.7 Å. On a mesh of 6×6×6 wave vectors, which avoids Γ, the frequencies reach 129.10 THz and average 18.36 THz. The lowest is 0.15 THz, so none is imaginary.

The mesh's modes are spread as follows, per atom of the crystal. Each mode is divided among the elements by their shares of its kinetic energy.

| Frequency (THz) | All | H | Zn | Rb | Cs | Au |
| --- | --- | --- | --- | --- | --- | --- |
| 0.00 to 4.30 | 1.0000 | 0.0800 | 0.3577 | 0.1977 | 0.1982 | 0.1664 |
| 4.30 to 8.61 | 0.4167 | 0.1506 | 0.2302 | 0.0017 | 0.0013 | 0.0328 |
| 8.61 to 12.91 | 0.2772 | 0.2727 | 0.0037 | 0.0003 | 0.0002 | 0.0002 |
| 12.91 to 17.22 | 0.2728 | 0.2698 | 0.0025 | 0.0001 | 0.0001 | 0.0003 |
| 17.22 to 21.52 | 0.2715 | 0.2698 | 0.0014 | 0.0001 | 0.0001 | 0.0001 |
| 21.52 to 25.82 | 0.1285 | 0.1278 | 0.0007 | 0.0000 | 0.0000 | 0.0000 |
| 30.13 to 34.43 | 0.1156 | 0.1150 | 0.0006 | 0.0000 | 0.0000 | 0.0000 |
| 34.43 to 38.74 | 0.1177 | 0.1169 | 0.0009 | 0.0000 | 0.0000 | 0.0000 |
| 38.74 to 43.04 | 0.0333 | 0.0331 | 0.0002 | 0.0000 | 0.0000 | 0.0000 |
| 43.04 to 47.34 | 0.1188 | 0.1180 | 0.0007 | 0.0000 | 0.0000 | 0.0002 |
| 47.34 to 51.65 | 0.0812 | 0.0804 | 0.0008 | 0.0000 | 0.0000 | 0.0000 |
| 51.65 to 55.95 | 0.0667 | 0.0660 | 0.0007 | 0.0000 | 0.0000 | 0.0000 |
| 124.81 to 129.12 | 0.1000 | 0.1000 | 0.0000 | 0.0000 | 0.0000 | 0.0000 |

#### Heat capacity and entropy

With x = hν/kT, a mode adds k·x²eˣ/(eˣ − 1)² to the heat capacity, k[x/(eˣ − 1) − ln(1 − e⁻ˣ)] to the entropy, and hν/2 + kT ln(1 − e⁻ˣ) to the free energy. These are averaged over the mesh, and given per atom. The mean square frequency is 967.13 THz², which corresponds to a Debye temperature of (h/k)·√(5⟨ν²⟩/3) = 1927 K.

| T (K) | Free energy (meV) | Energy (meV) | Entropy (k) | Cv (k) | Cv (J/(g K)) |
| --- | --- | --- | --- | --- | --- |
| 0 | 113.89 | 113.89 | 0.0000 | 0.0000 | 0.0000 |
| 30 | 113.67 | 114.34 | 0.2577 | 0.4450 | 0.0894 |
| 40 | 113.39 | 114.79 | 0.4087 | 0.6074 | 0.1221 |
| 50 | 112.97 | 115.38 | 0.5592 | 0.7420 | 0.1491 |
| 75 | 111.38 | 117.27 | 0.9112 | 0.9952 | 0.2000 |
| 100 | 109.07 | 119.62 | 1.2238 | 1.1793 | 0.2370 |
| 125 | 106.13 | 122.32 | 1.5035 | 1.3290 | 0.2671 |
| 150 | 102.61 | 125.33 | 1.7575 | 1.4582 | 0.2931 |
| 200 | 94.04 | 132.09 | 2.2076 | 1.6728 | 0.3362 |
| 250 | 83.67 | 139.68 | 2.5999 | 1.8430 | 0.3704 |
| 300 | 71.70 | 147.93 | 2.9485 | 1.9810 | 0.3981 |
| 350 | 58.31 | 156.72 | 3.2628 | 2.0957 | 0.4212 |
| 400 | 43.63 | 165.96 | 3.5491 | 2.1926 | 0.4407 |
| 450 | 27.76 | 175.59 | 3.8123 | 2.2754 | 0.4573 |
| 500 | 10.80 | 185.55 | 4.0558 | 2.3466 | 0.4716 |
| 600 | −26.08 | 206.29 | 4.4942 | 2.4611 | 0.4946 |
| 700 | −66.50 | 227.89 | 4.8804 | 2.5474 | 0.5120 |
| 800 | −110.07 | 250.14 | 5.2251 | 2.6135 | 0.5253 |
| 900 | −156.46 | 272.89 | 5.5360 | 2.6653 | 0.5357 |
| 1000 | −205.40 | 296.04 | 5.8190 | 2.7068 | 0.5440 |

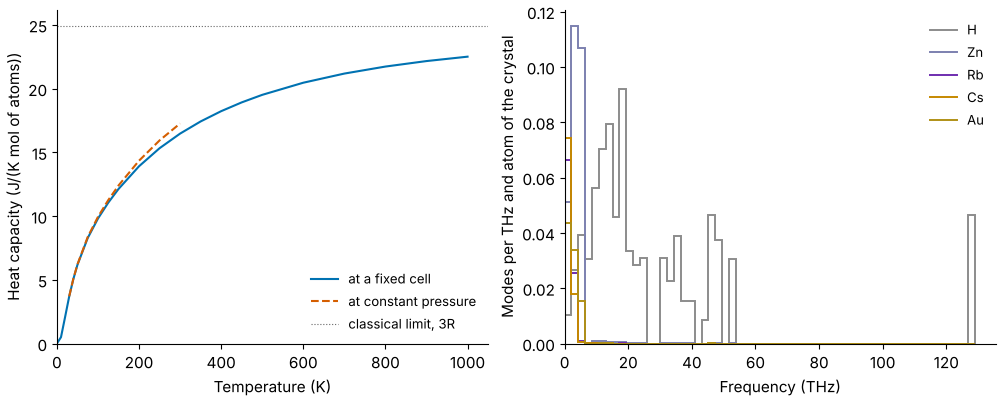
The lattice's heat capacity in S67 (left), and the density of the phonons from which it comes, divided among the elements by their shares of each mode's kinetic energy (right). The curve at constant pressure ends before the strain from warming passes 1.7% in the mean or 3% in one direction.

#### Stiffness

The cell was strained by ±0.6% in each of the six Voigt directions, with shears as engineering strains, and its atoms were relaxed each time. x, y and z are the Cartesian axes in which the conventional cell's unit vectors are a = (1.000, −0.030, −0.003), b = (−0.320, 0.947, 0.008), c = (−0.307, −0.196, 0.931). Stresses are in GPa, and positive in tension.

| Strain | xx | yy | zz | yz | xz | xy | Energy (meV/atom) | Largest shift (Å) |
| --- | --- | --- | --- | --- | --- | --- | --- | --- |
| +xx | 0.167 | 0.065 | 0.072 | 0.000 | −0.003 | 0.005 | 0.051 | 0.044 |
| −xx | −0.174 | −0.068 | −0.077 | 0.000 | 0.002 | −0.005 | 0.053 | 0.051 |
| +yy | 0.065 | 0.146 | 0.052 | −0.026 | 0.004 | −0.003 | 0.045 | 0.020 |
| −yy | −0.068 | −0.155 | −0.055 | 0.028 | −0.003 | 0.002 | 0.047 | 0.021 |
| +zz | 0.071 | 0.053 | 0.160 | −0.025 | 0.010 | 0.005 | 0.049 | 0.030 |
| −zz | −0.076 | −0.055 | −0.164 | 0.025 | −0.013 | −0.005 | 0.050 | 0.036 |
| +yz | 0.001 | −0.029 | −0.026 | 0.078 | −0.011 | −0.001 | 0.024 | 0.014 |
| −yz | −0.002 | 0.026 | 0.024 | −0.078 | 0.011 | 0.001 | 0.024 | 0.014 |
| +xz | −0.003 | 0.003 | 0.010 | −0.010 | 0.055 | −0.007 | 0.017 | 0.021 |
| −xz | 0.001 | −0.004 | −0.013 | 0.011 | −0.056 | 0.009 | 0.017 | 0.022 |
| +xy | 0.006 | −0.003 | 0.005 | −0.002 | −0.008 | 0.044 | 0.013 | 0.031 |
| −xy | −0.005 | 0.003 | −0.006 | 0.002 | 0.009 | −0.045 | 0.014 | 0.029 |

Each column of the stiffness is the difference between two such stresses over 0.012. So C₁₁ = (0.167 − (−0.174))/0.012 = 28.4 GPa. Making the matrix symmetric and giving it the relaxed structure's symmetry changes no entry by more than 0.1 GPa.

| C (GPa) | xx | yy | zz | yz | xz | xy |
| --- | --- | --- | --- | --- | --- | --- |
| xx | 28.4 | 11.1 | 12.3 | 0.1 | −0.4 | 0.9 |
| yy | 11.1 | 25.1 | 9.0 | −4.5 | 0.6 | −0.5 |
| zz | 12.3 | 9.0 | 27.0 | −4.2 | 2.0 | 0.8 |
| yz | 0.1 | −4.5 | −4.2 | 12.9 | −1.8 | −0.3 |
| xz | −0.4 | 0.6 | 2.0 | −1.8 | 9.3 | −1.4 |
| xy | 0.9 | −0.5 | 0.8 | −0.3 | −1.4 | 7.4 |

Its least eigenvalue is 6.3 GPa, so it resists every strain. Its inverse is the compliance S, and one over the sum of S's upper left nine entries is the static bulk modulus under even pressure, 15.1 GPa.

#### Grüneisen parameters

The force constants were calculated again in each of the twelve strained cells. A mode with eigenvector e and angular frequency ω then has γᵢ = −⟨e|∂D/∂εᵢ|e⟩/(2ω²) = −∂ln ω/∂εᵢ, where D is the dynamical matrix, and its volume parameter is the mean of γ along x, y and z. The optical modes at Γ are these. Modes within 0.005 THz share their mean. No separate long-range electric term is added to the phonons, so the splitting of longitudinal from transverse optical modes is missing at Γ and rough near it.

| Mode | THz | Mostly | γ xx | γ yy | γ zz | γ volume |
| --- | --- | --- | --- | --- | --- | --- |
| 4 | 0.69 | Cs 49% | 2.76 | −0.45 | −4.41 | −0.70 |
| 5 | 0.77 | Zn 37% | 0.98 | 0.62 | −0.74 | 0.28 |
| 6 | 0.87 | Cs 58% | 0.34 | −4.04 | −1.78 | −1.83 |
| 7 | 0.97 | Rb 31% | 0.51 | 0.76 | −0.88 | 0.13 |
| 8 | 1.10 | Cs 45% | 0.34 | −0.04 | 2.67 | 0.99 |
| 9 | 1.13 | Cs 59% | 0.34 | 1.53 | 0.51 | 0.79 |
| 10 | 1.19 | Cs 50% | 1.16 | −0.86 | 3.42 | 1.24 |
| 11 | 1.35 | Cs 77% | 1.69 | 1.11 | 0.75 | 1.18 |
| 12 | 1.36 | Zn 30% | 1.69 | 1.11 | 0.75 | 1.18 |
| 13 | 1.40 | Rb 38% | 1.28 | 1.12 | 0.59 | 1.00 |
| 14 | 1.44 | Cs 47% | 1.44 | 0.69 | −0.51 | 0.54 |
| 15 | 1.48 | Rb 41% | 1.42 | 0.93 | 0.32 | 0.89 |
| 16 | 1.50 | Rb 39% | 0.56 | 1.98 | 1.92 | 1.48 |
| 17 | 1.52 | Rb 38% | 0.97 | 0.87 | 1.27 | 1.04 |
| 18 | 1.54 | Zn 32% | 0.48 | 1.71 | 1.54 | 1.24 |
| 19 | 1.61 | Rb 54% | 1.16 | 0.92 | 2.34 | 1.47 |
| 20 | 1.64 | Rb 59% | 1.86 | 1.11 | 0.82 | 1.26 |
| 21 | 1.66 | Rb 39% | 1.63 | 0.29 | 2.65 | 1.52 |
| 22 | 1.77 | Cs 40% | 2.05 | 0.96 | 1.66 | 1.56 |
| 23 | 1.82 | Rb 33% | 1.56 | 1.13 | 1.23 | 1.31 |
| 24 | 1.83 | Rb 39% | 1.79 | 0.90 | 2.13 | 1.61 |
| 25 | 1.86 | Cs 38% | 1.98 | 1.40 | 1.89 | 1.76 |
| 26 | 1.91 | Rb 61% | 1.57 | 0.72 | 2.56 | 1.62 |
| 27 | 1.93 | Rb 37% | 2.01 | 1.35 | 1.25 | 1.54 |
| 28 | 1.99 | Rb 62% | 2.38 | 1.20 | 0.67 | 1.42 |
| 29 | 2.02 | Cs 51% | 1.14 | 0.24 | 1.26 | 0.88 |
| 30 | 2.08 | Rb 44% | 1.85 | 0.83 | 1.07 | 1.25 |
| 31 | 2.13 | Zn 28% | 1.04 | 2.74 | 0.28 | 1.35 |
| 32 | 2.14 | Au 51% | 0.94 | 1.32 | 0.44 | 0.90 |
| 33 | 2.22 | Rb 39% | 1.74 | 1.32 | 1.21 | 1.42 |
| 34 | 2.23 | Au 38% | 1.83 | 1.88 | 1.10 | 1.60 |
| 35 | 2.28 | Zn 31% | 2.09 | 2.13 | 1.40 | 1.87 |
| 36 | 2.33 | Zn 67% | 0.68 | 0.82 | 0.95 | 0.81 |
| 37 | 2.35 | Rb 25% | 1.41 | 2.14 | 2.33 | 1.96 |
| 38 | 2.39 | Rb 47% | 2.88 | 1.21 | 2.06 | 2.05 |
| 39 | 2.42 | Au 46% | 0.78 | 1.98 | 2.67 | 1.81 |
| 40 | 2.49 | Rb 35% | 1.76 | 1.62 | 2.01 | 1.80 |
| 41 | 2.52 | Cs 31% | 3.00 | 2.02 | 1.74 | 2.25 |
| 42 | 2.65 | Zn 43% | 0.99 | 1.47 | 2.10 | 1.52 |
| 43 | 2.70 | Zn 60% | 0.70 | 0.93 | −0.03 | 0.53 |
| 44 | 2.72 | Zn 67% | 0.68 | 1.06 | −0.15 | 0.53 |
| 45 | 2.82 | Zn 62% | 1.48 | 1.00 | 0.86 | 1.11 |
| 46 | 2.90 | Zn 76% | 0.93 | 1.29 | 0.75 | 0.99 |
| 47 | 3.04 | Zn 72% | 0.25 | 0.58 | 1.54 | 0.79 |
| 48 | 3.13 | Zn 74% | 0.16 | 1.08 | 1.38 | 0.88 |
| 49 | 3.27 | H 87% | 2.74 | 2.16 | −7.96 | −1.02 |
| 50 | 3.46 | Zn 76% | 0.84 | 1.38 | −0.23 | 0.67 |
| 51 | 3.48 | H 77% | 2.91 | 2.62 | −8.23 | −0.90 |
| 52 | 3.57 | Zn 87% | 0.61 | 1.47 | 0.79 | 0.96 |
| 53 | 3.75 | Zn 71% | 0.49 | −0.23 | 0.26 | 0.18 |
| 54 | 3.82 | Zn 81% | 0.89 | 0.30 | 0.36 | 0.51 |
| 55 | 3.89 | Zn 74% | 0.58 | 0.53 | 0.10 | 0.40 |
| 56 | 3.94 | Zn 85% | 0.88 | 0.30 | 0.75 | 0.65 |
| 57 | 3.95 | Zn 82% | 0.80 | 0.88 | 0.68 | 0.79 |
| 58 | 4.10 | Zn 84% | 0.72 | 0.40 | 0.55 | 0.56 |
| 59 | 4.18 | Zn 81% | 0.60 | 0.55 | 0.54 | 0.56 |
| 60 | 4.22 | Zn 79% | 0.56 | 1.34 | 0.97 | 0.95 |
| 61 | 4.42 | Zn 60% | 0.42 | 0.42 | 0.77 | 0.53 |
| 62 | 4.43 | Zn 58% | 0.48 | 0.26 | 0.59 | 0.44 |
| 63 | 4.64 | H 88% | 1.63 | −2.03 | 5.14 | 1.58 |
| 64 | 4.89 | H 95% | 2.05 | 1.10 | 6.79 | 3.32 |
| 65 | 5.38 | Zn 91% | 0.41 | 0.61 | 0.66 | 0.56 |
| 66 | 5.45 | Zn 87% | 0.44 | 0.50 | 0.57 | 0.51 |
| 67 | 5.46 | Zn 84% | 0.29 | 0.59 | 0.81 | 0.56 |
| 68 | 5.51 | Zn 94% | 0.66 | 0.34 | 0.22 | 0.41 |
| 69 | 5.56 | Zn 93% | 0.69 | 0.39 | −0.06 | 0.34 |
| 70 | 5.59 | Zn 72% | 0.79 | 1.07 | 1.05 | 0.97 |
| 71 | 5.64 | Zn 58% | 1.16 | 1.04 | 1.08 | 1.10 |
| 72 | 5.64 | Zn 74% | 1.16 | 1.04 | 1.08 | 1.10 |
| 73 | 5.67 | H 54% | 2.66 | 2.32 | 2.02 | 2.33 |
| 74 | 5.67 | H 72% | 2.66 | 2.32 | 2.02 | 2.33 |
| 75 | 5.70 | Zn 83% | 0.56 | 0.57 | 0.95 | 0.69 |
| 76 | 5.78 | Zn 86% | 0.61 | 0.83 | 0.66 | 0.70 |
| 77 | 6.06 | Zn 87% | 0.70 | 0.63 | 0.43 | 0.58 |
| 78 | 6.10 | Zn 90% | 0.50 | 0.38 | 0.55 | 0.48 |
| 79 | 6.15 | Zn 90% | 0.42 | 0.43 | 0.72 | 0.52 |
| 80 | 6.20 | Zn 90% | 0.63 | 0.64 | 0.47 | 0.58 |
| 81 | 6.40 | H 98% | 6.04 | 2.17 | 4.32 | 4.18 |
| 82 | 7.33 | H 99% | 4.15 | 2.18 | 3.50 | 3.27 |
| 83 | 8.06 | H 99% | 1.74 | 0.99 | 4.71 | 2.48 |
| 84 | 8.12 | H 99% | 1.57 | 1.01 | 4.30 | 2.29 |
| 85 | 8.20 | H 99% | 3.45 | 2.74 | 3.23 | 3.14 |
| 86 | 9.00 | H 98% | 2.10 | 0.96 | 2.49 | 1.85 |
| 87 | 9.01 | H 98% | 2.10 | 1.01 | 2.58 | 1.90 |
| 88 | 9.72 | H 98% | −0.07 | 0.59 | −1.35 | −0.27 |
| 89 | 9.88 | H 98% | 1.67 | −0.37 | −0.49 | 0.27 |
| 90 | 10.04 | H 98% | −0.99 | 3.98 | 0.19 | 1.06 |
| 91 | 10.13 | H 99% | 2.51 | 1.81 | 0.99 | 1.77 |
| 92 | 10.17 | H 99% | −1.16 | 4.07 | −0.06 | 0.95 |
| 93 | 10.81 | H 98% | 0.72 | 1.02 | 0.03 | 0.59 |
| 94 | 11.01 | H 97% | 0.72 | 1.12 | −0.13 | 0.57 |
| 95 | 11.28 | H 98% | 0.11 | −0.07 | 0.09 | 0.04 |
| 96 | 11.36 | H 98% | 0.13 | −0.16 | 0.29 | 0.08 |
| 97 | 11.95 | H 98% | 0.00 | −0.15 | −0.16 | −0.11 |
| 98 | 12.13 | H 99% | 0.23 | 0.05 | 0.40 | 0.23 |
| 99 | 12.25 | H 99% | 0.33 | 0.65 | −0.41 | 0.19 |
| 100 | 12.43 | H 100% | 0.62 | 0.94 | −1.02 | 0.18 |
| 101 | 12.47 | H 99% | 0.60 | 0.98 | −1.31 | 0.09 |
| 102 | 12.96 | H 99% | 0.79 | −0.49 | 0.41 | 0.24 |
| 103 | 13.11 | H 97% | 0.17 | 0.66 | −0.70 | 0.04 |
| 104 | 13.20 | H 99% | 0.44 | −1.21 | 0.21 | −0.19 |
| 105 | 13.38 | H 100% | 0.97 | 0.49 | 0.47 | 0.64 |
| 106 | 13.45 | H 100% | 0.76 | 0.44 | 0.71 | 0.64 |
| 107 | 13.48 | H 99% | 0.62 | −0.26 | 0.62 | 0.33 |
| 108 | 13.80 | H 99% | 0.48 | −0.14 | 0.67 | 0.34 |
| 109 | 13.98 | H 100% | 0.96 | 0.89 | 2.68 | 1.51 |
| 110 | 14.14 | H 100% | 1.42 | 1.68 | 2.69 | 1.93 |
| 111 | 14.45 | H 97% | 0.80 | 0.41 | −0.40 | 0.27 |
| 112 | 14.64 | H 98% | 0.78 | 0.45 | −0.51 | 0.24 |
| 113 | 15.71 | H 98% | 0.17 | 0.16 | −0.07 | 0.08 |
| 114 | 15.99 | H 99% | 0.36 | 0.29 | 0.05 | 0.24 |
| 115 | 16.06 | H 99% | 0.58 | 0.54 | 0.48 | 0.53 |
| 116 | 16.29 | H 99% | 0.67 | 0.32 | 0.33 | 0.44 |
| 117 | 16.74 | H 99% | 0.28 | 0.32 | 0.24 | 0.28 |
| 118 | 17.10 | H 99% | 0.09 | 0.28 | 0.01 | 0.13 |
| 119 | 17.51 | H 99% | −0.13 | 0.37 | 0.40 | 0.21 |
| 120 | 17.61 | H 99% | −0.12 | 0.38 | 0.06 | 0.11 |
| 121 | 18.23 | H 100% | −0.75 | 1.24 | 0.26 | 0.25 |
| 122 | 18.24 | H 100% | −0.75 | 1.24 | 0.26 | 0.25 |
| 123 | 18.34 | H 99% | 0.43 | 0.91 | 0.20 | 0.52 |
| 124 | 18.41 | H 100% | 0.25 | 0.71 | 0.18 | 0.38 |
| 125 | 18.49 | H 99% | 0.19 | 0.92 | −0.07 | 0.35 |
| 126 | 18.70 | H 99% | 0.82 | 0.51 | 0.20 | 0.51 |
| 127 | 18.82 | H 99% | 0.45 | 0.81 | −0.33 | 0.31 |
| 128 | 19.08 | H 99% | 0.39 | 0.79 | 0.05 | 0.41 |
| 129 | 19.32 | H 99% | 0.86 | 0.60 | 0.10 | 0.52 |
| 130 | 19.39 | H 99% | 0.66 | 0.48 | 0.41 | 0.51 |
| 131 | 19.79 | H 100% | 0.65 | 0.53 | 0.06 | 0.42 |
| 132 | 19.97 | H 100% | 0.71 | 0.41 | 0.07 | 0.40 |
| 133 | 20.36 | H 99% | 0.91 | 0.53 | 0.49 | 0.64 |
| 134 | 20.43 | H 99% | 0.84 | 0.57 | 0.38 | 0.60 |
| 135 | 21.57 | H 99% | 0.30 | 0.20 | 0.07 | 0.19 |
| 136 | 21.70 | H 99% | 0.30 | 0.36 | −0.01 | 0.22 |
| 137 | 22.18 | H 99% | 0.78 | 0.37 | 0.30 | 0.48 |
| 138 | 22.25 | H 99% | 0.70 | 0.40 | 0.23 | 0.44 |
| 139 | 24.72 | H 99% | 0.17 | −0.35 | 0.06 | −0.04 |
| 140 | 24.76 | H 99% | 0.13 | −0.34 | 0.11 | −0.03 |
| 141 | 25.21 | H 100% | 0.39 | −0.41 | 0.29 | 0.09 |
| 142 | 25.25 | H 99% | 0.38 | −0.41 | 0.20 | 0.06 |
| 143 | 30.86 | H 99% | 0.59 | 0.07 | −0.15 | 0.17 |
| 144 | 31.03 | H 99% | 0.42 | 0.02 | −0.16 | 0.09 |
| 145 | 31.53 | H 100% | 0.70 | 0.10 | −0.09 | 0.24 |
| 146 | 31.77 | H 100% | 0.36 | 0.03 | −0.14 | 0.08 |
| 147 | 33.54 | H 99% | 0.55 | 0.26 | −0.19 | 0.21 |
| 148 | 33.80 | H 99% | 0.57 | 0.30 | −0.17 | 0.23 |
| 149 | 34.33 | H 99% | 0.34 | 0.34 | −0.09 | 0.20 |
| 150 | 34.57 | H 99% | 0.31 | 0.27 | 0.01 | 0.19 |
| 151 | 35.66 | H 99% | 0.24 | 0.23 | 0.47 | 0.31 |
| 152 | 35.78 | H 99% | 0.29 | 0.30 | 0.37 | 0.32 |
| 153 | 36.29 | H 99% | 0.15 | 0.14 | 0.50 | 0.26 |
| 154 | 36.41 | H 99% | 0.16 | 0.18 | 0.47 | 0.27 |
| 155 | 38.28 | H 99% | 0.35 | 0.31 | 0.60 | 0.42 |
| 156 | 38.60 | H 99% | 0.38 | 0.34 | 0.59 | 0.44 |
| 157 | 39.63 | H 99% | 0.85 | 0.36 | 0.71 | 0.64 |
| 158 | 40.02 | H 99% | 0.83 | 0.37 | 0.69 | 0.63 |
| 159 | 45.09 | H 100% | 0.72 | 0.03 | 0.37 | 0.38 |
| 160 | 45.20 | H 100% | 0.73 | 0.04 | 0.37 | 0.38 |
| 161 | 46.64 | H 99% | 0.31 | 0.29 | 0.21 | 0.27 |
| 162 | 47.07 | H 99% | 0.62 | 0.25 | 0.37 | 0.41 |
| 163 | 47.10 | H 99% | 0.34 | 0.27 | 0.20 | 0.27 |
| 164 | 47.13 | H 100% | 0.70 | 0.20 | 0.34 | 0.42 |
| 165 | 47.26 | H 99% | 0.29 | 0.29 | 0.33 | 0.30 |
| 166 | 47.35 | H 99% | 0.42 | 0.27 | 0.36 | 0.35 |
| 167 | 47.50 | H 99% | 0.29 | 0.26 | 0.21 | 0.25 |
| 168 | 47.63 | H 99% | 0.38 | 0.27 | 0.20 | 0.28 |
| 169 | 48.75 | H 99% | 0.48 | 0.42 | 0.47 | 0.46 |
| 170 | 48.78 | H 99% | 0.48 | 0.44 | 0.47 | 0.46 |
| 171 | 51.68 | H 99% | 0.61 | 0.27 | 0.35 | 0.41 |
| 172 | 51.71 | H 99% | 0.60 | 0.26 | 0.34 | 0.40 |
| 173 | 52.32 | H 99% | 0.57 | 0.20 | 0.22 | 0.33 |
| 174 | 52.33 | H 99% | 0.57 | 0.20 | 0.23 | 0.33 |
| 175 | 128.48 | H 100% | 0.02 | 0.02 | −0.02 | 0.01 |
| 176 | 128.49 | H 100% | 0.02 | 0.02 | −0.02 | 0.01 |
| 177 | 128.96 | H 100% | 0.01 | 0.01 | −0.03 | 0.00 |
| 178 | 128.96 | H 100% | 0.01 | 0.02 | −0.03 | 0.00 |
| 179 | 129.10 | H 100% | −0.02 | −0.01 | 0.08 | 0.02 |
| 180 | 129.10 | H 100% | −0.02 | −0.01 | 0.08 | 0.02 |

Over the whole mesh, with the branches numbered by frequency at each wave vector:

| Branch | Range (THz) | Mean γ | Its standard deviation | Heat capacity at 300 K (k) | Mostly |
| --- | --- | --- | --- | --- | --- |
| 1 | 0.15 to 0.67 | −0.82 | 1.48 | 0.999 | Cs 43% |
| 2 | 0.17 to 0.76 | 0.32 | 1.01 | 0.999 | Cs 34% |
| 3 | 0.30 to 0.82 | 0.62 | 1.01 | 0.999 | Cs 34% |
| 4 | 0.66 to 0.88 | 0.83 | 0.75 | 0.999 | Cs 35% |
| 5 | 0.74 to 0.97 | 0.83 | 0.60 | 0.998 | Cs 32% |
| 6 | 0.85 to 1.01 | 0.65 | 0.80 | 0.998 | Cs 35% |
| 7 | 0.92 to 1.08 | 0.84 | 0.61 | 0.998 | Cs 28% |
| 8 | 1.01 to 1.14 | 1.09 | 0.56 | 0.998 | Cs 29% |
| 9 | 1.07 to 1.20 | 0.77 | 0.36 | 0.997 | Cs 43% |
| 10 | 1.15 to 1.27 | 1.01 | 0.35 | 0.997 | Cs 44% |
| 11 | 1.20 to 1.33 | 1.05 | 0.33 | 0.997 | Cs 41% |
| 12 | 1.26 to 1.37 | 1.13 | 0.27 | 0.996 | Cs 36% |
| 13 | 1.31 to 1.42 | 1.17 | 0.31 | 0.996 | Cs 37% |
| 14 | 1.33 to 1.46 | 1.11 | 0.33 | 0.996 | Cs 31% |
| 15 | 1.38 to 1.50 | 1.14 | 0.26 | 0.996 | Rb 33% |
| 16 | 1.44 to 1.52 | 1.26 | 0.30 | 0.995 | Rb 36% |
| 17 | 1.49 to 1.58 | 1.35 | 0.26 | 0.995 | Rb 41% |
| 18 | 1.52 to 1.62 | 1.41 | 0.29 | 0.995 | Rb 43% |
| 19 | 1.58 to 1.64 | 1.35 | 0.30 | 0.995 | Rb 41% |
| 20 | 1.61 to 1.69 | 1.40 | 0.25 | 0.994 | Rb 38% |
| 21 | 1.63 to 1.72 | 1.31 | 0.27 | 0.994 | Rb 35% |
| 22 | 1.69 to 1.77 | 1.34 | 0.21 | 0.994 | Cs 35% |
| 23 | 1.73 to 1.83 | 1.38 | 0.19 | 0.993 | Cs 35% |
| 24 | 1.76 to 1.86 | 1.38 | 0.22 | 0.993 | Cs 33% |
| 25 | 1.81 to 1.89 | 1.40 | 0.22 | 0.993 | Rb 32% |
| 26 | 1.86 to 1.94 | 1.50 | 0.22 | 0.992 | Rb 34% |
| 27 | 1.89 to 2.00 | 1.53 | 0.25 | 0.992 | Rb 39% |
| 28 | 1.94 to 2.04 | 1.43 | 0.28 | 0.992 | Rb 36% |
| 29 | 1.99 to 2.08 | 1.47 | 0.29 | 0.991 | Rb 36% |
| 30 | 2.02 to 2.13 | 1.45 | 0.27 | 0.991 | Rb 35% |
| 31 | 2.07 to 2.15 | 1.45 | 0.28 | 0.991 | Rb 36% |
| 32 | 2.09 to 2.18 | 1.45 | 0.29 | 0.990 | Rb 29% |
| 33 | 2.13 to 2.23 | 1.57 | 0.27 | 0.990 | Au 26% |
| 34 | 2.16 to 2.29 | 1.68 | 0.29 | 0.989 | Au 25% |
| 35 | 2.22 to 2.31 | 1.70 | 0.34 | 0.989 | Au 27% |
| 36 | 2.25 to 2.38 | 1.70 | 0.35 | 0.989 | Au 24% |
| 37 | 2.30 to 2.42 | 1.76 | 0.35 | 0.988 | Rb 25% |
| 38 | 2.33 to 2.43 | 1.82 | 0.33 | 0.988 | Au 25% |
| 39 | 2.39 to 2.47 | 1.79 | 0.22 | 0.987 | Au 28% |
| 40 | 2.42 to 2.51 | 1.75 | 0.29 | 0.987 | Zn 26% |
| 41 | 2.50 to 2.58 | 1.60 | 0.42 | 0.986 | Zn 35% |
| 42 | 2.57 to 2.69 | 1.01 | 0.25 | 0.985 | Zn 50% |
| 43 | 2.66 to 2.75 | 0.76 | 0.14 | 0.985 | Zn 51% |
| 44 | 2.71 to 2.80 | 0.85 | 0.19 | 0.984 | Zn 59% |
| 45 | 2.78 to 2.86 | 0.79 | 0.13 | 0.983 | Zn 72% |
| 46 | 2.86 to 2.92 | 0.82 | 0.09 | 0.982 | Zn 73% |
| 47 | 3.02 to 3.09 | 0.86 | 0.06 | 0.980 | Zn 72% |
| 48 | 3.10 to 3.19 | 0.88 | 0.04 | 0.979 | Zn 72% |
| 49 | 3.26 to 3.29 | −0.82 | 0.12 | 0.978 | H 88% |
| 50 | 3.44 to 3.49 | −0.65 | 0.60 | 0.975 | H 65% |
| 51 | 3.48 to 3.52 | 0.44 | 0.61 | 0.974 | Zn 65% |
| 52 | 3.53 to 3.58 | 0.98 | 0.02 | 0.973 | Zn 87% |
| 53 | 3.75 to 3.82 | 0.30 | 0.10 | 0.970 | Zn 77% |
| 54 | 3.80 to 3.85 | 0.41 | 0.12 | 0.969 | Zn 80% |
| 55 | 3.86 to 3.90 | 0.53 | 0.07 | 0.969 | Zn 75% |
| 56 | 3.87 to 3.94 | 0.56 | 0.08 | 0.968 | Zn 80% |
| 57 | 3.95 to 4.03 | 0.73 | 0.04 | 0.967 | Zn 81% |
| 58 | 4.04 to 4.14 | 0.60 | 0.03 | 0.965 | Zn 81% |
| 59 | 4.17 to 4.22 | 0.69 | 0.05 | 0.963 | Zn 80% |
| 60 | 4.21 to 4.25 | 0.88 | 0.04 | 0.963 | Zn 80% |
| 61 | 4.41 to 4.42 | 0.50 | 0.01 | 0.959 | Zn 60% |
| 62 | 4.42 to 4.44 | 0.46 | 0.01 | 0.959 | Zn 59% |
| 63 | 4.64 to 4.67 | 1.62 | 0.03 | 0.955 | H 88% |
| 64 | 4.89 to 4.92 | 3.37 | 0.03 | 0.950 | H 96% |
| 65 | 5.37 to 5.40 | 0.57 | 0.01 | 0.940 | Zn 90% |
| 66 | 5.39 to 5.47 | 0.54 | 0.02 | 0.940 | Zn 87% |
| 67 | 5.46 to 5.50 | 0.47 | 0.09 | 0.938 | Zn 89% |
| 68 | 5.49 to 5.52 | 0.46 | 0.07 | 0.938 | Zn 90% |
| 69 | 5.55 to 5.58 | 0.36 | 0.04 | 0.936 | Zn 90% |
| 70 | 5.58 to 5.61 | 0.64 | 0.16 | 0.936 | Zn 77% |
| 71 | 5.61 to 5.64 | 1.41 | 0.50 | 0.935 | Zn 61% |
| 72 | 5.63 to 5.66 | 2.16 | 0.44 | 0.935 | H 57% |
| 73 | 5.66 to 5.68 | 2.34 | 0.30 | 0.934 | H 67% |
| 74 | 5.67 to 5.71 | 1.13 | 0.32 | 0.934 | Zn 68% |
| 75 | 5.69 to 5.74 | 0.81 | 0.20 | 0.933 | Zn 81% |
| 76 | 5.76 to 5.80 | 0.67 | 0.05 | 0.932 | Zn 88% |
| 77 | 6.06 to 6.08 | 0.56 | 0.03 | 0.925 | Zn 87% |
| 78 | 6.08 to 6.10 | 0.48 | 0.01 | 0.925 | Zn 89% |
| 79 | 6.13 to 6.18 | 0.55 | 0.02 | 0.923 | Zn 89% |
| 80 | 6.17 to 6.22 | 0.58 | 0.01 | 0.922 | Zn 90% |
| 81 | 6.40 to 6.42 | 4.07 | 0.04 | 0.917 | H 97% |
| 82 | 7.32 to 7.33 | 3.22 | 0.04 | 0.893 | H 99% |
| 83 | 8.06 to 8.08 | 2.46 | 0.03 | 0.872 | H 99% |
| 84 | 8.10 to 8.12 | 2.31 | 0.04 | 0.871 | H 99% |
| 85 | 8.18 to 8.21 | 3.12 | 0.04 | 0.868 | H 98% |
| 86 | 8.98 to 9.00 | 1.84 | 0.02 | 0.844 | H 98% |
| 87 | 9.00 to 9.01 | 1.90 | 0.03 | 0.844 | H 98% |
| 88 | 9.61 to 9.89 | −0.19 | 0.08 | 0.820 | H 98% |
| 89 | 9.88 to 9.99 | 0.11 | 0.14 | 0.814 | H 98% |
| 90 | 10.00 to 10.08 | 1.48 | 0.48 | 0.810 | H 99% |
| 91 | 10.09 to 10.18 | 1.43 | 0.38 | 0.807 | H 99% |
| 92 | 10.16 to 10.24 | 0.95 | 0.10 | 0.805 | H 99% |
| 93 | 10.68 to 10.84 | 0.57 | 0.08 | 0.786 | H 98% |
| 94 | 10.79 to 11.01 | 0.51 | 0.05 | 0.780 | H 98% |
| 95 | 11.15 to 11.38 | 0.10 | 0.06 | 0.768 | H 98% |
| 96 | 11.35 to 11.63 | 0.09 | 0.04 | 0.761 | H 98% |
| 97 | 11.91 to 12.07 | 0.05 | 0.06 | 0.743 | H 99% |
| 98 | 12.04 to 12.16 | 0.07 | 0.06 | 0.739 | H 99% |
| 99 | 12.23 to 12.42 | 0.19 | 0.02 | 0.730 | H 99% |
| 100 | 12.42 to 12.51 | 0.16 | 0.03 | 0.726 | H 100% |
| 101 | 12.48 to 12.72 | 0.09 | 0.04 | 0.722 | H 98% |
| 102 | 12.67 to 13.04 | 0.12 | 0.11 | 0.710 | H 98% |
| 103 | 12.91 to 13.13 | 0.12 | 0.11 | 0.705 | H 98% |
| 104 | 13.07 to 13.30 | 0.21 | 0.13 | 0.699 | H 99% |
| 105 | 13.36 to 13.48 | 0.49 | 0.07 | 0.690 | H 100% |
| 106 | 13.41 to 13.52 | 0.37 | 0.11 | 0.689 | H 100% |
| 107 | 13.47 to 13.62 | 0.44 | 0.09 | 0.687 | H 99% |
| 108 | 13.64 to 13.80 | 0.35 | 0.05 | 0.679 | H 99% |
| 109 | 13.92 to 14.07 | 1.36 | 0.14 | 0.669 | H 100% |
| 110 | 14.13 to 14.18 | 1.85 | 0.07 | 0.664 | H 100% |
| 111 | 14.39 to 14.58 | 0.32 | 0.08 | 0.652 | H 98% |
| 112 | 14.54 to 14.77 | 0.28 | 0.05 | 0.645 | H 98% |
| 113 | 15.70 to 15.91 | 0.21 | 0.09 | 0.602 | H 98% |
| 114 | 15.85 to 16.08 | 0.29 | 0.05 | 0.597 | H 99% |
| 115 | 16.05 to 16.31 | 0.41 | 0.06 | 0.591 | H 99% |
| 116 | 16.10 to 16.50 | 0.38 | 0.05 | 0.585 | H 99% |
| 117 | 16.74 to 16.88 | 0.27 | 0.03 | 0.566 | H 99% |
| 118 | 17.04 to 17.14 | 0.15 | 0.02 | 0.555 | H 99% |
| 119 | 17.51 to 17.71 | 0.20 | 0.03 | 0.537 | H 99% |
| 120 | 17.61 to 17.83 | 0.13 | 0.03 | 0.533 | H 99% |
| 121 | 18.16 to 18.27 | 0.27 | 0.05 | 0.515 | H 100% |
| 122 | 18.22 to 18.29 | 0.24 | 0.05 | 0.514 | H 100% |
| 123 | 18.30 to 18.44 | 0.34 | 0.06 | 0.510 | H 99% |
| 124 | 18.33 to 18.54 | 0.41 | 0.05 | 0.507 | H 99% |
| 125 | 18.45 to 18.71 | 0.43 | 0.03 | 0.503 | H 99% |
| 126 | 18.64 to 18.81 | 0.45 | 0.04 | 0.497 | H 99% |
| 127 | 18.74 to 18.98 | 0.41 | 0.05 | 0.492 | H 99% |
| 128 | 18.98 to 19.19 | 0.42 | 0.03 | 0.484 | H 99% |
| 129 | 19.15 to 19.33 | 0.52 | 0.06 | 0.480 | H 99% |
| 130 | 19.23 to 19.39 | 0.49 | 0.04 | 0.477 | H 99% |
| 131 | 19.66 to 20.03 | 0.44 | 0.04 | 0.460 | H 99% |
| 132 | 19.85 to 20.20 | 0.48 | 0.05 | 0.453 | H 100% |
| 133 | 20.31 to 20.60 | 0.63 | 0.02 | 0.439 | H 99% |
| 134 | 20.41 to 21.07 | 0.48 | 0.05 | 0.431 | H 99% |
| 135 | 21.42 to 21.66 | 0.23 | 0.02 | 0.404 | H 99% |
| 136 | 21.69 to 21.91 | 0.21 | 0.01 | 0.396 | H 99% |
| 137 | 22.09 to 22.39 | 0.47 | 0.02 | 0.383 | H 99% |
| 138 | 22.25 to 22.43 | 0.48 | 0.01 | 0.379 | H 99% |
| 139 | 24.64 to 24.73 | −0.03 | 0.01 | 0.312 | H 99% |
| 140 | 24.75 to 24.88 | −0.03 | 0.01 | 0.310 | H 99% |
| 141 | 25.16 to 25.23 | 0.09 | 0.01 | 0.299 | H 100% |
| 142 | 25.20 to 25.29 | 0.07 | 0.01 | 0.298 | H 100% |
| 143 | 30.85 to 31.19 | 0.18 | 0.03 | 0.175 | H 99% |
| 144 | 30.94 to 31.38 | 0.12 | 0.03 | 0.172 | H 99% |
| 145 | 31.41 to 31.58 | 0.22 | 0.02 | 0.167 | H 100% |
| 146 | 31.61 to 31.79 | 0.09 | 0.01 | 0.163 | H 100% |
| 147 | 33.24 to 33.72 | 0.22 | 0.00 | 0.137 | H 99% |
| 148 | 33.80 to 34.08 | 0.22 | 0.01 | 0.131 | H 99% |
| 149 | 34.22 to 34.47 | 0.19 | 0.01 | 0.125 | H 99% |
| 150 | 34.52 to 34.75 | 0.20 | 0.01 | 0.122 | H 99% |
| 151 | 35.63 to 35.98 | 0.32 | 0.01 | 0.108 | H 99% |
| 152 | 35.75 to 36.19 | 0.30 | 0.02 | 0.106 | H 99% |
| 153 | 36.10 to 36.36 | 0.27 | 0.01 | 0.103 | H 99% |
| 154 | 36.24 to 36.56 | 0.26 | 0.01 | 0.101 | H 99% |
| 155 | 38.25 to 38.37 | 0.42 | 0.00 | 0.082 | H 99% |
| 156 | 38.56 to 38.72 | 0.43 | 0.00 | 0.079 | H 99% |
| 157 | 39.59 to 39.72 | 0.64 | 0.00 | 0.071 | H 99% |
| 158 | 39.93 to 40.10 | 0.64 | 0.00 | 0.068 | H 99% |
| 159 | 45.05 to 45.17 | 0.37 | 0.00 | 0.038 | H 100% |
| 160 | 45.17 to 45.33 | 0.37 | 0.00 | 0.038 | H 100% |
| 161 | 46.64 to 46.88 | 0.27 | 0.01 | 0.032 | H 99% |
| 162 | 46.92 to 47.06 | 0.32 | 0.04 | 0.031 | H 99% |
| 163 | 47.01 to 47.16 | 0.38 | 0.04 | 0.030 | H 99% |
| 164 | 47.14 to 47.27 | 0.38 | 0.03 | 0.030 | H 99% |
| 165 | 47.24 to 47.34 | 0.33 | 0.03 | 0.030 | H 99% |
| 166 | 47.32 to 47.48 | 0.31 | 0.03 | 0.029 | H 99% |
| 167 | 47.44 to 47.63 | 0.28 | 0.01 | 0.029 | H 99% |
| 168 | 47.57 to 47.84 | 0.29 | 0.00 | 0.028 | H 99% |
| 169 | 48.69 to 48.79 | 0.46 | 0.00 | 0.025 | H 99% |
| 170 | 48.79 to 48.96 | 0.45 | 0.01 | 0.025 | H 99% |
| 171 | 51.68 to 51.71 | 0.41 | 0.00 | 0.018 | H 99% |
| 172 | 51.70 to 51.77 | 0.40 | 0.00 | 0.017 | H 99% |
| 173 | 52.30 to 52.33 | 0.33 | 0.00 | 0.016 | H 99% |
| 174 | 52.33 to 52.45 | 0.33 | 0.00 | 0.016 | H 99% |
| 175 | 128.48 to 128.49 | 0.01 | 0.00 | 0.000 | H 100% |
| 176 | 128.48 to 128.49 | 0.01 | 0.00 | 0.000 | H 100% |
| 177 | 128.95 to 128.96 | 0.00 | 0.00 | 0.000 | H 100% |
| 178 | 128.96 to 128.96 | 0.00 | 0.00 | 0.000 | H 100% |
| 179 | 129.09 to 129.10 | 0.02 | 0.00 | 0.000 | H 100% |
| 180 | 129.10 to 129.10 | 0.02 | 0.00 | 0.000 | H 100% |

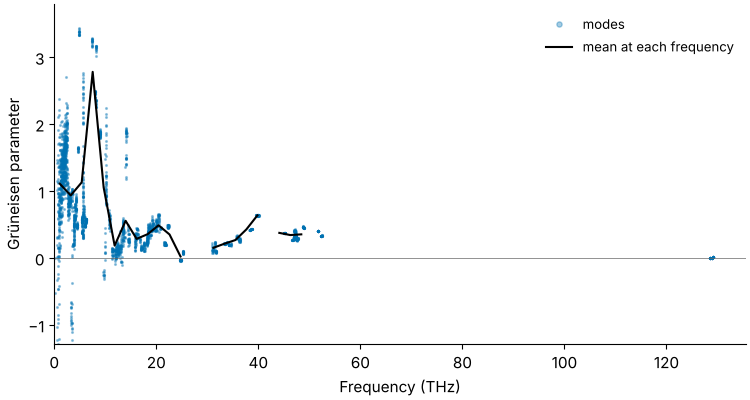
The volume Grüneisen parameters of 2,500 modes of S67 picked at random from the mesh, of which 26 lie outside the plot. A positive one softens as the crystal swells. Modes with a negative one hold 5.0% of the heat capacity at 300 K.

#### Expansion to first order

Warming at a fixed cell builds up a thermal pressure, positive in compression, whose slope with temperature is Σ c·γᵢ/V over the modes, where c is a mode's heat capacity. Letting the cell yield turns that into α = S·Σ c·γ/V. At 300 K, Cv = 1.9810 k per atom and V = 16.321 Å³ per atom, so Cv/V = 1.6758 MPa/K.

| Direction | γ, weighted by heat capacity | Thermal pressure's slope (MPa/K) | α (10⁻⁶/K) |
| --- | --- | --- | --- |
| xx | 1.071 | 1.795 | 33.60 |
| yy | 0.897 | 1.504 | 48.17 |
| zz | 0.799 | 1.340 | 18.39 |
| yz | 0.131 | 0.220 | 50.21 |
| xz | 0.225 | 0.378 | 60.73 |
| xy | 0.432 | 0.724 | 107.41 |

The first three add up to a volume coefficient of 100.2×10⁻⁶/K, and the shears are engineering strains. The tensor's principal values are −15.3, 4.1, 111.4×10⁻⁶/K. Zero-point motion alone swells the static cell by 2.48% in volume. The heat capacity at constant pressure adds T·V·α·C·α, which is 0.0954 k per atom at 300 K.

| T (K) | γ = αBV/Cv | α along a (10⁻⁶/K) | along b | along c | α volume | Volume over the static one (%) | Cp (J/(K mol of atoms)) |
| --- | --- | --- | --- | --- | --- | --- | --- |
| 30 | 1.153 | 5.09 | 0.32 | −2.32 | 28.77 | 2.509 | 3.711 |
| 40 | 1.141 | 8.54 | 3.09 | −2.67 | 38.85 | 2.543 | 5.072 |
| 50 | 1.122 | 11.60 | 5.47 | −2.86 | 46.68 | 2.586 | 6.205 |
| 75 | 1.094 | 17.20 | 9.21 | −2.11 | 61.04 | 2.721 | 8.352 |
| 100 | 1.074 | 20.71 | 10.99 | −0.87 | 71.03 | 2.887 | 9.938 |
| 125 | 1.051 | 23.06 | 11.89 | 0.08 | 78.30 | 3.074 | 11.249 |
| 150 | 1.024 | 24.77 | 12.42 | 0.65 | 83.77 | 3.277 | 12.397 |
| 200 | 0.975 | 27.17 | 13.16 | 1.08 | 91.44 | 3.717 | 14.345 |
| 250 | 0.934 | 28.88 | 13.76 | 1.06 | 96.53 | 4.187 | 15.936 |
| 300 | 0.902 | 30.24 | 14.29 | 0.91 | 100.17 | 4.680 | 17.265 |

Under 30 K the mesh is too coarse for the few modes that count. By 350 K the strain from warming has passed 1.7% in the mean or 3% in one direction, and a theory of first order gives no value.

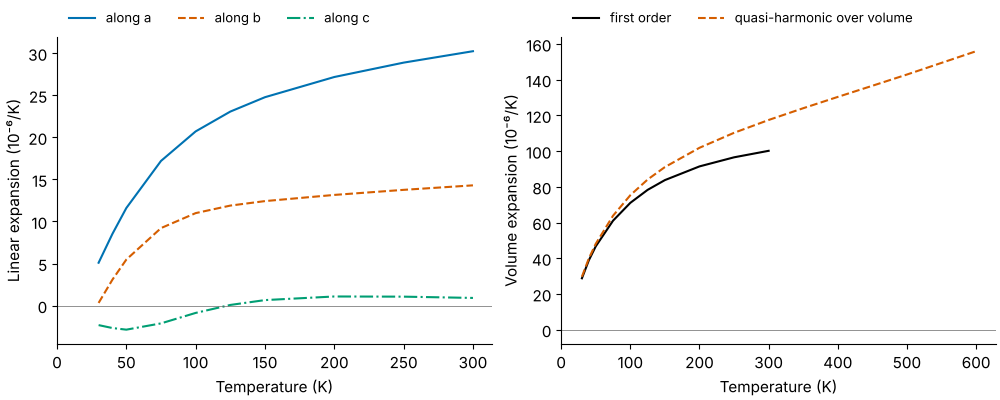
The coefficients of thermal expansion of S67, along the conventional cell's axes to first order (left) and of its volume (right). The first-order curves end before the strain from warming passes 1.7% in the mean or 3% in one direction. The quasi-harmonic curve ends where its least free energy leaves the volumes in the fit, or at 1,000 K.

#### The quasi-harmonic approximation over volume

At each of these volumes the cell's shape and the atoms were relaxed in the static potential, and the phonons were calculated again. Energies are in meV per atom, the static one being measured from the static minimum.

| Change (%) | Volume (Å³/atom) | Static energy | Static pressure (GPa) | Lowest mode (THz) | Mean (THz) | Phonons' free energy at 0 K | 300 K | 600 K | 900 K | In the fit |
| --- | --- | --- | --- | --- | --- | --- | --- | --- | --- | --- |
| −3.5 | 15.750 | 1.01 | 0.583 | 0.15 | 18.577 | 115.24 | 73.95 | −22.41 | −151.26 | yes |
| −2.0 | 15.995 | 0.32 | 0.321 | 0.15 | 18.484 | 114.66 | 73.05 | −23.86 | −153.30 | yes |
| −1.0 | 16.158 | 0.08 | 0.156 | 0.15 | 18.421 | 114.27 | 72.38 | −24.97 | −154.88 | yes |
| 0.0 | 16.321 | 0.00 | 0.000 | 0.15 | 18.360 | 113.89 | 71.70 | −26.08 | −156.46 | yes |
| 1.0 | 16.484 | 0.08 | −0.146 | 0.15 | 18.298 | 113.51 | 70.95 | −27.37 | −158.31 | yes |
| 2.0 | 16.648 | 0.29 | −0.282 | 0.15 | 18.238 | 113.14 | 70.20 | −28.64 | −160.13 | yes |
| 3.5 | 16.892 | 0.87 | −0.471 | 0.15 | 18.154 | 112.62 | 69.18 | −30.36 | −162.61 | yes |
| 5.0 | 17.137 | 1.72 | −0.642 | 0.15 | 18.071 | 112.10 | 68.12 | −32.19 | −165.23 | yes |
| 7.0 | 17.464 | 3.24 | −0.844 | 0.13 | 17.967 | 111.46 | 66.81 | −34.43 | −168.46 | yes |
| 9.5 | 17.872 | 5.67 | −1.059 | 0.14 | 17.851 | 110.74 | 65.45 | −36.73 | −171.75 | yes |

The static energy is fitted by a third-order Birch–Murnaghan curve, which gives the calculated pressures within 0.01 GPa, and the phonons' free energy by a parabola, which misses it at 300 K by at most 0.135 meV per atom. Their sum F is least at the equilibrium volume. There B = V·∂²F/∂V², α = (∂s/∂V)/B with s the entropy, and Cp = Cv + T·V·B·α².

| T (K) | Volume (Å³/atom) | B (GPa) | α volume (10⁻⁶/K) | The same to first order | Cp (J/(K mol of atoms)) |
| --- | --- | --- | --- | --- | --- |
| 0 | 16.7290 | 14.0 | 0.0 | 0.0 | 0.000 |
| 50 | 16.7481 | 13.9 | 48.1 | 46.7 | 6.325 |
| 75 | 16.7715 | 13.8 | 63.8 | 61.0 | 8.464 |
| 100 | 16.8006 | 13.6 | 75.3 | 71.0 | 10.030 |
| 125 | 16.8346 | 13.5 | 84.1 | 78.3 | 11.314 |
| 150 | 16.8712 | 13.3 | 91.1 | 83.8 | 12.432 |
| 200 | 16.9534 | 12.9 | 101.9 | 91.4 | 14.316 |
| 250 | 17.0436 | 12.6 | 110.3 | 96.5 | 15.845 |
| 300 | 17.1406 | 12.2 | 117.4 | 100.2 | 17.120 |
| 350 | 17.2446 | 11.8 | 124.0 | none | 18.214 |
| 400 | 17.3549 | 11.4 | 130.4 | none | 19.175 |
| 450 | 17.4711 | 11.0 | 136.6 | none | 20.030 |
| 500 | 17.5936 | 10.6 | 142.9 | none | 20.801 |
| 600 | 17.8583 | 9.8 | 156.0 | none | 22.151 |

By 700 K the least free energy has left the volumes in the fit, and no value is given.

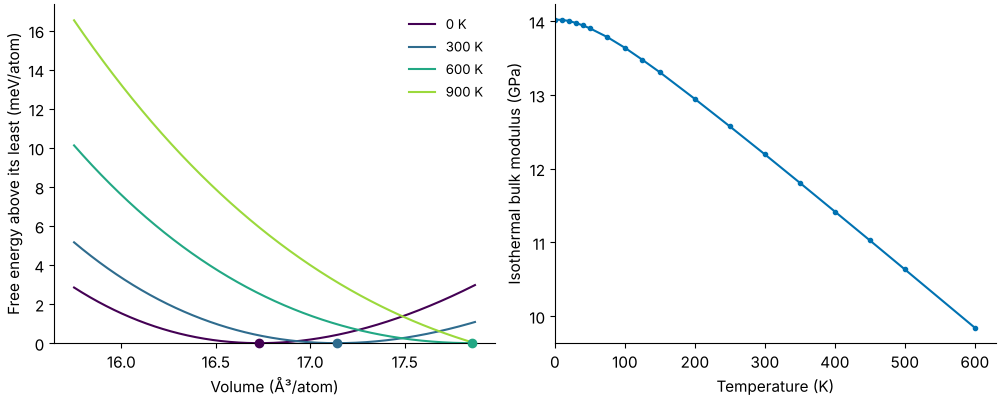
The fitted quasi-harmonic free energy of S67 against volume, each curve measured from its own lowest value, with a dot on each minimum that lies inside the range (left). The bulk modulus is the curvature at the minimum (right).

#### Error bars

The first-order calculation was repeated with a supercell of 240 atoms, a mesh of 6×4×4 and strains of ±1.0%. Its lowest mode is 0.19 THz. At 300 K the two runs give the following.

| Run | α along a (10⁻⁶/K) | along b | along c | α volume | γ = αBV/Cv | Static B (GPa) | Cp (J/(K mol of atoms)) | Entropy (J/(K mol of atoms)) |
| --- | --- | --- | --- | --- | --- | --- | --- | --- |
| Main | 30.24 | 14.29 | 0.91 | 100.17 | 0.90 | 15.09 | 17.26 | 24.52 |
| Repeated | 38.34 | 10.53 | −6.09 | 99.84 | 0.90 | 15.07 | 17.37 | 24.53 |

The fit over volume was repeated without an outer volume.

| Fit | B (GPa) | α volume (10⁻⁶/K) |
| --- | --- | --- |
| All volumes | 12.19 | 117.44 |
| Without the smallest | 12.98 | 109.60 |
| Without the largest | 10.88 | 146.18 |

| Value | Source | Arithmetic | Change |
| --- | --- | --- | --- |
| Volume expansion, first order (10⁻⁶/K) | supercell, mesh and strain | 99.84 − 100.17 | −0.33 |
| Volume expansion, first order (10⁻⁶/K) | the two theories | 117.44 − 100.17 | 17.27 |
| Volume expansion, quasi-harmonic over volume (10⁻⁶/K) | the two theories | 100.17 − 117.44 | −17.27 |
| Volume expansion, quasi-harmonic over volume (10⁻⁶/K) | the fit's range | 146.18 − 117.44 | 28.74 |
| Grüneisen parameter, αBV/Cv | supercell, mesh and strain | 0.90 − 0.90 | 0.00 |
| Grüneisen parameter, αBV/Cv | the two theories | 17.27 × 0.0090, which is BV/Cv in 10⁶ K | 0.16 |
| Cp (J/(K mol of atoms)) | supercell, mesh and strain | 17.37 − 17.26 | 0.11 |
| Cp (J/(K mol of atoms)) | the expansion's bar | 2 × 17.27/130.82 × 0.79, which is Cp − Cv; 130.82 is the sum of the principal expansions without their signs | 0.21 |
| Vibrational entropy (J/(K mol of atoms)) | supercell, mesh and strain | 24.53 − 24.52 | 0.01 |
| Static bulk modulus (GPa) | supercell, mesh and strain | 15.07 − 15.09 | −0.02 |
| Bulk modulus, quasi-harmonic over volume (GPa) | the fit's range | 10.88 − 12.19 | −1.31 |

A value's bar is the root of the sum of the squares of its changes, and at least one in the last place that is printed.

### The polymorph's values

| At 300 K | Value | Error bar | The bar covers |
| --- | --- | --- | --- |
| Volume expansion, first order (10⁻⁶/K) | 100.2 | ±17.3 | supercell, mesh and strain; the two theories |
| Volume expansion, quasi-harmonic over volume (10⁻⁶/K) | 117.4 | ±33.5 | the two theories; the fit's range |
| Grüneisen parameter, αBV/Cv | 0.90 | ±0.16 | supercell, mesh and strain; the two theories |
| Cp (J/(K mol of atoms)) | 17.26 | ±0.24 | supercell, mesh and strain; the expansion's bar |
| Vibrational entropy (J/(K mol of atoms)) | 24.52 | ±0.01 | supercell, mesh and strain |
| Static bulk modulus (GPa) | 15.1 | ±0.1 | supercell, mesh and strain |
| Bulk modulus, quasi-harmonic over volume (GPa) | 12.2 | ±1.3 | the fit's range |
| Cp (J/(g K)) | 0.417 | ±0.006 | supercell, mesh and strain; the expansion's bar |
| Debye temperature of the hot limit, from the mean square frequency (K) | 1927 | not calculated | nothing |

The linear expansion of S67 at 300 K, to first order and in 10⁻⁶/K, is:

| Run | Along a | Along b | Along c | Least principal value | Middle | Greatest |
| --- | --- | --- | --- | --- | --- | --- |
| Main | 30.2 | 14.3 | 0.9 | −15.3 | 4.1 | 111.4 |
| Repeated with other settings | 38.3 | 10.5 | −6.1 | −18.3 | −3.8 | 121.9 |

As a test, six supercells were drawn from the harmonic phonons' own distribution of displacements, with zero-point motion. This is the rms force that the harmonic constants miss in them, as a share of the whole, at the first of 100, 300 and 600 K where it passes 40%. A large share need not shift an element's mean frequency much.

| T (K) | All atoms of S67 | H | Zn | Rb | Cs | Au |
| --- | --- | --- | --- | --- | --- | --- |
| 100 | 77% | 81% | 42% | 53% | 55% | 43% |

No bar covers anharmonicity beyond the quasi-harmonic level or the functional's error. For these phonons DFT's structure of S67 was relaxed afresh in the learned potential, which changed it by 2.4% in volume and up to 0.93 Å in an atom's place. The phonons are those of the result, which can differ from the search's structure too. In S67 77% of the rms force at 100 K isn't harmonic, so its values at that temperature and above are rough. No separate long-range electric term is added to the phonons, so the splitting of longitudinal from transverse optical modes is missing at Γ and rough near it. Values above room temperature assume that the phase survives.

The route over volume fits a parabola to the phonons' free energy and entropy. On the same volumes, other polynomials give:

| T (K) | Fit | Volume expansion (10⁻⁶/K) | Bulk modulus (GPa) |
| --- | --- | --- | --- |
| 300 | Parabola, as above | 117.4 | 12.2 |
| 300 | Cubic | 105.9 | 14.2 |
| 300 | Quartic | 104.1 | 14.3 |

So these quasi-harmonic values hang on the fit's order, which no bar covers. The higher orders also follow the noise more, so they don't replace the parabola's.

## Powder patterns and thermal motion of polymorph S67

DFT here is VASP in r²SCAN+rVV10.

The phonons here are calculated in the learned interatomic potential that was used for the structure search.

A powder pattern is how a laboratory would recognise the phase. The lines' places follow from the cell by Bragg's law, λ = 2d sin θ, and their strengths from the structure factor F = Σ f·exp(−2π² g·U·g)·exp(2πi g·r), summed over the atoms. Here g is the reciprocal vector of length 1/d, r an atom's place, U its tensor of mean square displacements, and f its scattering strength. For X-rays f starts at the atomic number and falls with sin θ/λ, and for neutrons it's a fixed length, which doesn't grow with the atomic number. Both come from standard tables for neutral, natural atoms. The wavelength is set to λ = 1.5406 Å (copper Kα₁) throughout.

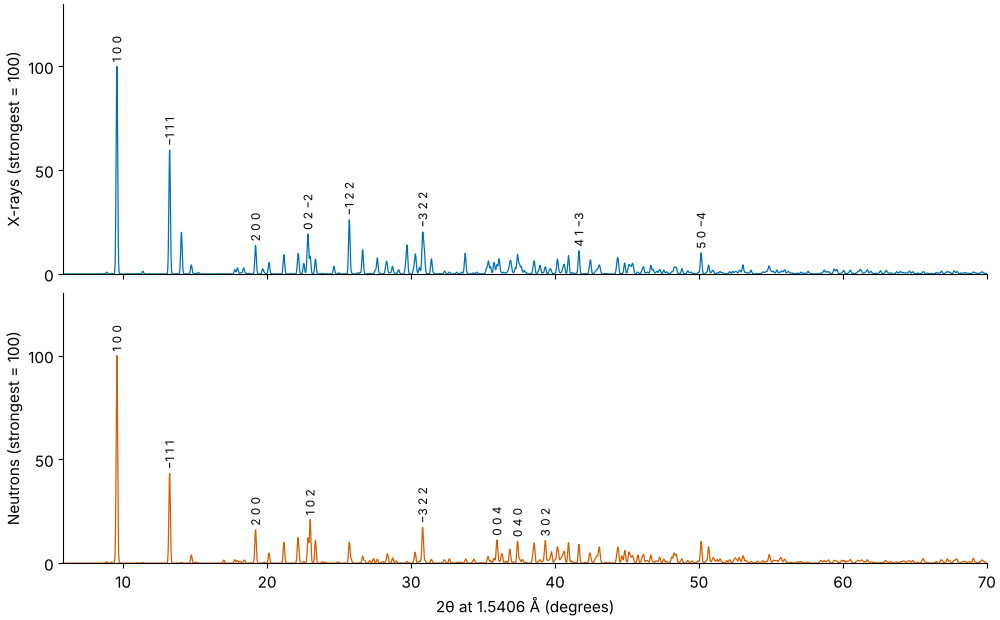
The calculated powder pattern of S67, for X-rays (top) and neutrons (bottom). Lines are given a full width of 0.12°, and some strong peaks are labelled, in the conventional cell of S67, by the reflection that adds the most at their top.

### Polymorph S67

DFT's static cell, in P1, has a = 10.014, b = 10.086 and c = 10.700 Å, with α = 96.4°, β = 108.2° and γ = 107.1°. The thermal strain comes from the learned potential's phonons in twelve strained cells. To first order it is the elastic compliance times Σ E·γ/V, where E is a mode's energy with its zero-point part, γ its Grüneisen tensor and V the volume. At 300 K that gives 1.90%, 0.91% and 0.12% along a, b and c. The cell then has a = 10.207, b = 10.179 and c = 10.713 Å, with α = 96.4°, β = 107.7° and γ = 105.1°, which is 4.7% larger in volume. The fractional coordinates are left as DFT's.

#### Thermal motion

An atom of mass m has U = Σ E·e·e*/(m·ω²), averaged over the mesh's wave vectors and summed over the branches, where E is a mode's energy with its zero-point part and e the atom's part of its eigenvector. These come from the learned potential's harmonic phonons, on a mesh of 6×6×6. A finite mesh misses a little of the longest waves' motion. At 300 K the distinct sites have the following, in Å², with B = 8π²U for the mean.

| Element and Wyckoff letter | x | y | z | Least U | Middle | Greatest | Mean U | B |
| --- | --- | --- | --- | --- | --- | --- | --- | --- |
| H a | 0.6850 | 0.6415 | 0.9692 | 0.0890 | 0.1505 | 0.3117 | 0.1837 | 14.51 |
| H a | 0.4605 | 0.2950 | 0.9583 | 0.1027 | 0.1887 | 0.3300 | 0.2071 | 16.35 |
| H a | 0.4781 | 0.7290 | 0.6842 | 0.0577 | 0.0772 | 1.0440 | 0.3930 | 31.03 |
| H a | 0.4201 | 0.3464 | 0.9410 | 0.0889 | 0.1508 | 0.3121 | 0.1840 | 14.53 |
| H a | 0.6444 | 0.6931 | 0.9540 | 0.1028 | 0.1885 | 0.3290 | 0.2068 | 16.33 |
| H a | 0.6316 | 0.2621 | 0.2312 | 0.0578 | 0.0773 | 1.0208 | 0.3853 | 30.42 |
| H a | 0.6963 | 0.1925 | 0.0341 | 0.0285 | 0.0389 | 0.0534 | 0.0403 | 3.18 |
| H a | 0.7718 | 0.4369 | 0.9453 | 0.0254 | 0.0367 | 0.0784 | 0.0468 | 3.70 |
| H a | 0.8169 | 0.0035 | 0.9438 | 0.0351 | 0.0460 | 0.0726 | 0.0512 | 4.04 |
| H a | 0.4212 | 0.2525 | 0.3629 | 0.0294 | 0.0391 | 0.0579 | 0.0421 | 3.33 |
| H a | 0.3504 | 0.0970 | 0.5341 | 0.0269 | 0.0354 | 0.0551 | 0.0391 | 3.09 |
| H a | 0.2876 | 0.9851 | 0.9680 | 0.0351 | 0.0460 | 0.0725 | 0.0512 | 4.04 |
| H a | 0.8327 | 0.6262 | 0.7599 | 0.0235 | 0.0383 | 0.1338 | 0.0652 | 5.15 |
| H a | 0.8302 | 0.4549 | 0.2213 | 0.0271 | 0.0742 | 0.1306 | 0.0773 | 6.10 |
| H a | 0.8364 | 0.2898 | 0.7603 | 0.0296 | 0.0433 | 0.0622 | 0.0451 | 3.56 |
| H a | 0.2643 | 0.9249 | 0.6940 | 0.0252 | 0.0376 | 0.0979 | 0.0536 | 4.23 |
| H a | 0.2746 | 0.5349 | 0.6888 | 0.0272 | 0.0742 | 0.1305 | 0.0773 | 6.10 |
| H a | 0.2059 | 0.2229 | 0.6528 | 0.0289 | 0.0428 | 0.0497 | 0.0404 | 3.19 |
| H a | 0.6535 | 0.1097 | 0.4867 | 0.0804 | 0.1869 | 0.2354 | 0.1676 | 13.23 |
| H a | 0.5037 | 0.8392 | 0.4514 | 0.1067 | 0.1893 | 0.3093 | 0.2018 | 15.93 |
| H a | 0.5738 | 0.2497 | 0.2640 | 0.0555 | 0.0738 | 1.1887 | 0.4393 | 34.69 |
| H a | 0.4515 | 0.8789 | 0.4262 | 0.0803 | 0.1868 | 0.2388 | 0.1686 | 13.32 |
| H a | 0.6009 | 0.1491 | 0.4612 | 0.1065 | 0.1896 | 0.3055 | 0.2005 | 15.83 |
| H a | 0.5357 | 0.7411 | 0.6512 | 0.0555 | 0.0738 | 1.2138 | 0.4477 | 35.35 |
| H a | 0.6836 | 0.7353 | 0.5477 | 0.0294 | 0.0391 | 0.0578 | 0.0421 | 3.32 |
| H a | 0.7546 | 0.8922 | 0.3774 | 0.0269 | 0.0355 | 0.0551 | 0.0391 | 3.09 |
| H a | 0.7556 | 0.5081 | 0.4901 | 0.0381 | 0.0409 | 0.1006 | 0.0599 | 4.73 |
| H a | 0.4086 | 0.7964 | 0.8777 | 0.0285 | 0.0389 | 0.0534 | 0.0403 | 3.18 |
| H a | 0.3331 | 0.5511 | 0.9648 | 0.0254 | 0.0367 | 0.0785 | 0.0468 | 3.70 |
| H a | 0.3498 | 0.4805 | 0.4203 | 0.0382 | 0.0409 | 0.1008 | 0.0599 | 4.73 |
| H a | 0.8407 | 0.0643 | 0.2179 | 0.0251 | 0.0377 | 0.0980 | 0.0536 | 4.23 |
| H a | 0.8108 | 0.0297 | 0.6354 | 0.0270 | 0.0662 | 0.1042 | 0.0658 | 5.20 |
| H a | 0.8992 | 0.7663 | 0.2589 | 0.0289 | 0.0427 | 0.0497 | 0.0404 | 3.19 |
| H a | 0.2721 | 0.3620 | 0.1509 | 0.0235 | 0.0384 | 0.1341 | 0.0653 | 5.16 |
| H a | 0.2934 | 0.9582 | 0.2764 | 0.0270 | 0.0662 | 0.1043 | 0.0658 | 5.20 |
| H a | 0.2702 | 0.6987 | 0.1510 | 0.0296 | 0.0433 | 0.0622 | 0.0450 | 3.56 |
| Zn a | 0.8415 | 0.1280 | 0.0646 | 0.0162 | 0.0192 | 0.0309 | 0.0221 | 1.75 |
| Zn a | 0.8268 | 0.3725 | 0.0853 | 0.0165 | 0.0267 | 0.0299 | 0.0244 | 1.92 |
| Zn a | 0.9195 | 0.4180 | 0.8930 | 0.0161 | 0.0181 | 0.0252 | 0.0198 | 1.57 |
| Zn a | 0.2633 | 0.8608 | 0.8471 | 0.0162 | 0.0192 | 0.0309 | 0.0221 | 1.75 |
| Zn a | 0.1698 | 0.0885 | 0.5371 | 0.0165 | 0.0183 | 0.0232 | 0.0193 | 1.53 |
| Zn a | 0.2954 | 0.0943 | 0.3666 | 0.0177 | 0.0230 | 0.0307 | 0.0238 | 1.88 |
| Zn a | 0.8205 | 0.6592 | 0.5918 | 0.0156 | 0.0196 | 0.0383 | 0.0245 | 1.93 |
| Zn a | 0.8092 | 0.8940 | 0.5448 | 0.0177 | 0.0230 | 0.0307 | 0.0238 | 1.88 |
| Zn a | 0.9353 | 0.9006 | 0.3746 | 0.0165 | 0.0183 | 0.0232 | 0.0194 | 1.53 |
| Zn a | 0.2847 | 0.3292 | 0.3190 | 0.0156 | 0.0195 | 0.0384 | 0.0245 | 1.94 |
| Zn a | 0.1865 | 0.5707 | 0.0183 | 0.0161 | 0.0181 | 0.0252 | 0.0198 | 1.57 |
| Zn a | 0.2782 | 0.6164 | 0.8254 | 0.0165 | 0.0267 | 0.0299 | 0.0244 | 1.92 |
| Rb a | 0.0953 | 0.1467 | 0.8528 | 0.0266 | 0.0280 | 0.0499 | 0.0348 | 2.75 |
| Rb a | 0.5856 | 0.0445 | 0.7366 | 0.0249 | 0.0317 | 0.0367 | 0.0311 | 2.46 |
| Rb a | 0.0092 | 0.8417 | 0.0585 | 0.0266 | 0.0280 | 0.0499 | 0.0348 | 2.75 |
| Rb a | 0.5194 | 0.9455 | 0.1755 | 0.0249 | 0.0318 | 0.0367 | 0.0311 | 2.46 |
| Cs a | 0.9476 | 0.3291 | 0.5228 | 0.0244 | 0.0301 | 0.0731 | 0.0425 | 3.36 |
| Cs a | 0.5190 | 0.4240 | 0.6777 | 0.0193 | 0.0307 | 0.0360 | 0.0287 | 2.26 |
| Cs a | 0.1571 | 0.6593 | 0.3884 | 0.0244 | 0.0301 | 0.0733 | 0.0426 | 3.36 |
| Cs a | 0.5848 | 0.5653 | 0.2327 | 0.0193 | 0.0307 | 0.0358 | 0.0286 | 2.26 |
| Au a | 0.0374 | 0.1316 | 0.2883 | 0.0128 | 0.0174 | 0.0214 | 0.0172 | 1.36 |
| Au a | 0.0676 | 0.8574 | 0.6232 | 0.0128 | 0.0174 | 0.0213 | 0.0172 | 1.36 |
| Au a | 0.0222 | 0.6448 | 0.8023 | 0.0126 | 0.0159 | 0.0224 | 0.0170 | 1.34 |
| Au a | 0.0827 | 0.3438 | 0.1090 | 0.0126 | 0.0159 | 0.0224 | 0.0170 | 1.34 |

| T (K) | Mean U of H | Mean U of Zn | Mean U of Rb | Mean U of Cs | Mean U of Au |
| --- | --- | --- | --- | --- | --- |
| 0 | 0.0385 | 0.0027 | 0.0035 | 0.0029 | 0.0015 |
| 100 | 0.0580 | 0.0080 | 0.0114 | 0.0121 | 0.0059 |
| 200 | 0.0892 | 0.0151 | 0.0221 | 0.0238 | 0.0115 |
| 300 | 0.1233 | 0.0223 | 0.0330 | 0.0356 | 0.0171 |
| 400 | 0.1587 | 0.0297 | 0.0439 | 0.0474 | 0.0227 |
| 600 | 0.2314 | 0.0444 | 0.0657 | 0.0711 | 0.0341 |
| 900 | 0.3421 | 0.0664 | 0.0985 | 0.1065 | 0.0511 |

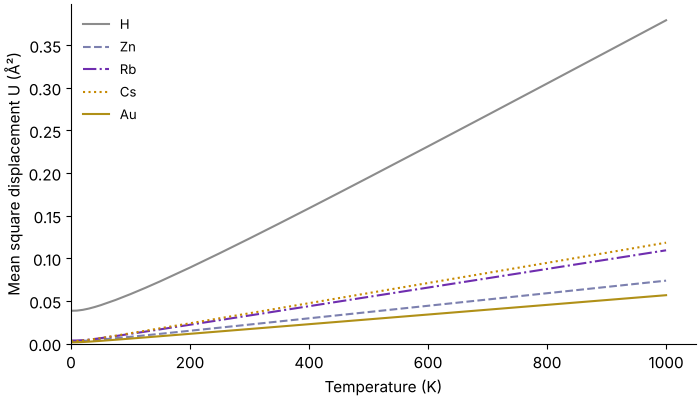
The harmonic mean square displacement along one direction in S67, averaged over directions and over each element's atoms. What remains at 0 K is zero-point motion.

#### The strongest X-ray line, worked through

For 1 0 0, d = 9.2381 Å, so 2θ = 9.57° and sin θ/λ = 0.0541 per Å. Each element's sum is over its atoms in the calculated cell of 60, and holds their phases and thermal factors.

| Element | f (electrons) | Sum, real part | Imaginary part |
| --- | --- | --- | --- |
| H | 0.95 | −10.024 | −3.479 |
| Zn | 29.31 | 3.691 | 1.268 |
| Rb | 35.82 | −0.033 | −0.015 |
| Cs | 53.33 | −0.368 | −0.120 |
| Au | 77.77 | 3.727 | 1.276 |

Adding f times each sum gives |F| = 388.7 electrons. The line's strength is |F|² times the number of equivalent reflections, 2, times the Lorentz and polarisation factor (1 + cos²2θ)/(sin²θ·cos θ) = 284.7. Neutrons have the same form without the factor 1 + cos²2θ.

#### Lines

From 2θ = 3.1° to 70°, 166 distinct reflections reach 1% of the strongest for X-rays or for neutrons. These are the 150 strongest. Reflections that overlap are listed apart.

| h k l | d (Å) | 2θ (°) | Equivalents | X-ray F (electrons) | X-ray strength (strongest = 100) | Neutron F (fm) | Neutron strength (strongest = 100) |
| --- | --- | --- | --- | --- | --- | --- | --- |
| 1 0 0 | 9.2381 | 9.57 | 2 | 388.7 | 100.0 | 89.5 | 100.0 |
| 0 1 −1 | 7.7802 | 11.36 | 2 | 52.7 | 1.3 | 6.1 | 0.3 |
| −1 1 1 | 6.6871 | 13.23 | 2 | 416.9 | 59.7 | 81.2 | 43.2 |
| 0 1 1 | 6.2980 | 14.05 | 2 | 256.9 | 20.1 | 7.5 | 0.3 |
| 1 1 −1 | 6.0063 | 14.74 | 2 | 126.0 | 4.4 | 27.4 | 4.0 |
| 1 0 −2 | 5.2137 | 16.99 | 2 | 21.9 | 0.1 | 19.2 | 1.5 |
| 0 0 2 | 4.9903 | 17.76 | 2 | 103.9 | 2.0 | 21.3 | 1.7 |
| 1 −2 0 | 4.9399 | 17.94 | 2 | 126.3 | 2.9 | 19.1 | 1.3 |
| −2 1 1 | 4.8253 | 18.37 | 2 | 128.8 | 2.9 | 14.9 | 0.8 |
| 0 2 0 | 4.8052 | 18.45 | 2 | 14.2 | 0.0 | 18.6 | 1.2 |
| 2 0 0 | 4.6190 | 19.20 | 2 | 292.1 | 13.7 | 71.3 | 16.0 |
| −1 1 2 | 4.5046 | 19.69 | 2 | 125.5 | 2.4 | 1.6 | 0.0 |
| 1 1 1 | 4.4067 | 20.13 | 2 | 194.5 | 5.5 | 41.2 | 4.9 |
| 2 0 −2 | 4.1939 | 21.17 | 2 | 265.5 | 9.2 | 62.0 | 10.0 |
| 2 −2 0 | 4.0134 | 22.13 | 2 | 169.4 | 3.4 | 56.5 | 7.6 |
| 2 1 −1 | 4.0047 | 22.18 | 2 | 235.9 | 6.6 | 48.1 | 5.5 |
| 2 −1 1 | 3.9397 | 22.55 | 2 | 209.1 | 5.0 | 17.9 | 0.7 |
| −2 2 1 | 3.9005 | 22.78 | 2 | 154.1 | 2.7 | 7.0 | 0.1 |
| 0 2 −2 | 3.8901 | 22.84 | 2 | 398.9 | 17.8 | 72.8 | 11.9 |
| 1 0 2 | 3.8645 | 22.99 | 2 | 276.3 | 8.4 | 96.9 | 20.8 |
| 1 2 0 | 3.8049 | 23.36 | 2 | 258.7 | 7.1 | 71.5 | 11.0 |
| 1 2 −2 | 3.6093 | 24.65 | 2 | 195.4 | 3.6 | 2.8 | 0.0 |
| −1 2 2 | 3.4621 | 25.71 | 2 | 546.9 | 26.1 | 74.7 | 10.0 |
| 1 1 −3 | 3.4451 | 25.84 | 2 | 85.7 | 0.6 | 32.0 | 1.8 |
| −2 2 2 | 3.3436 | 26.64 | 2 | 379.0 | 11.6 | 44.4 | 3.3 |
| 0 0 3 | 3.3269 | 26.78 | 2 | 24.3 | 0.0 | 27.2 | 1.2 |
| 0 3 −1 | 3.2539 | 27.39 | 2 | 19.1 | 0.0 | 37.3 | 2.2 |
| −1 1 3 | 3.2228 | 27.66 | 2 | 320.5 | 7.7 | 34.9 | 1.9 |
| 3 0 −2 | 3.1566 | 28.25 | 2 | 206.0 | 3.0 | 14.4 | 0.3 |
| 0 2 2 | 3.1490 | 28.32 | 2 | 245.1 | 4.3 | 33.7 | 1.7 |
| 2 1 1 | 3.1433 | 28.37 | 2 | 104.7 | 0.8 | 47.1 | 3.3 |
| −1 3 1 | 3.1065 | 28.71 | 2 | 221.9 | 3.4 | 34.9 | 1.8 |
| 3 −2 0 | 3.0625 | 29.14 | 2 | 176.0 | 2.1 | 7.1 | 0.1 |
| −2 3 1 | 3.0129 | 29.63 | 2 | 230.8 | 3.4 | 8.4 | 0.1 |
| 2 2 −2 | 3.0032 | 29.72 | 2 | 449.0 | 12.9 | 23.6 | 0.8 |
| 2 −3 1 | 2.9584 | 30.19 | 2 | 181.5 | 2.0 | 18.3 | 0.4 |
| 2 −2 2 | 2.9485 | 30.29 | 2 | 346.3 | 7.4 | 62.8 | 5.2 |
| 1 −1 3 | 2.9429 | 30.35 | 2 | 237.4 | 3.5 | 8.7 | 0.1 |
| 2 0 2 | 2.9211 | 30.58 | 2 | 217.9 | 2.9 | 20.4 | 0.5 |
| −3 2 2 | 2.9000 | 30.81 | 2 | 556.1 | 18.4 | 115.4 | 16.9 |
| 1 3 −1 | 2.8905 | 30.91 | 2 | 443.7 | 11.6 | 33.6 | 1.4 |
| 3 −1 1 | 2.8451 | 31.42 | 2 | 354.6 | 7.2 | 38.2 | 1.8 |
| −2 2 3 | 2.7395 | 32.66 | 2 | 131.1 | 0.9 | 43.3 | 2.1 |
| 1 2 2 | 2.6566 | 33.71 | 2 | 166.4 | 1.4 | 6.6 | 0.0 |
| 1 0 −4 | 2.6521 | 33.77 | 2 | 431.5 | 9.1 | 32.1 | 1.1 |
| 1 1 −4 | 2.6478 | 33.83 | 2 | 49.6 | 0.1 | 33.3 | 1.2 |
| 2 0 −4 | 2.6069 | 34.37 | 2 | 14.9 | 0.0 | 40.5 | 1.7 |
| −4 1 1 | 2.5447 | 35.24 | 2 | 243.0 | 2.6 | 9.0 | 0.1 |
| −3 2 3 | 2.5387 | 35.33 | 2 | 93.2 | 0.4 | 44.5 | 2.0 |
| 1 1 3 | 2.5352 | 35.38 | 2 | 365.3 | 5.9 | 40.5 | 1.6 |
| 1 −4 0 | 2.5249 | 35.53 | 2 | 278.5 | 3.4 | 27.8 | 0.8 |
| 1 3 −3 | 2.5091 | 35.76 | 2 | 299.6 | 3.9 | 45.6 | 2.0 |
| 3 −3 1 | 2.5053 | 35.81 | 2 | 191.9 | 1.6 | 20.8 | 0.4 |
| 0 0 4 | 2.4952 | 35.96 | 2 | 283.3 | 3.4 | 92.7 | 8.2 |
| −3 3 2 | 2.4948 | 35.97 | 2 | 81.9 | 0.3 | 45.0 | 1.9 |
| 1 −3 3 | 2.4848 | 36.12 | 2 | 413.9 | 7.2 | 28.9 | 0.8 |
| −1 1 4 | 2.4742 | 36.28 | 2 | 106.5 | 0.5 | 54.0 | 2.7 |
| 2 −4 0 | 2.4700 | 36.34 | 2 | 28.8 | 0.0 | 52.7 | 2.6 |
| 2 3 −1 | 2.4370 | 36.85 | 2 | 170.3 | 1.2 | 33.0 | 1.0 |
| 3 2 −2 | 2.4366 | 36.86 | 2 | 279.5 | 3.1 | 78.5 | 5.6 |
| 0 2 −4 | 2.4313 | 36.94 | 2 | 350.2 | 4.9 | 18.5 | 0.3 |
| −4 2 2 | 2.4126 | 37.24 | 2 | 210.1 | 1.7 | 2.6 | 0.0 |
| 0 4 0 | 2.4026 | 37.40 | 2 | 486.0 | 9.2 | 108.8 | 10.5 |
| 3 1 1 | 2.3948 | 37.53 | 2 | 338.4 | 4.4 | 14.3 | 0.2 |
| 4 −2 0 | 2.3932 | 37.55 | 2 | 37.5 | 0.1 | 42.8 | 1.6 |
| 3 0 −4 | 2.3866 | 37.66 | 2 | 298.6 | 3.4 | 5.5 | 0.0 |
| −2 4 1 | 2.3820 | 37.74 | 2 | 44.6 | 0.1 | 42.8 | 1.6 |
| 1 −4 2 | 2.3747 | 37.86 | 2 | 207.1 | 1.6 | 17.6 | 0.3 |
| −4 1 3 | 2.3371 | 38.49 | 2 | 246.2 | 2.2 | 59.3 | 3.0 |
| 2 2 −4 | 2.3326 | 38.57 | 2 | 387.7 | 5.5 | 100.6 | 8.5 |
| 4 0 0 | 2.3095 | 38.97 | 2 | 313.7 | 3.5 | 40.2 | 1.3 |
| 3 1 −4 | 2.2936 | 39.25 | 2 | 129.2 | 0.6 | 45.4 | 1.7 |
| 3 0 2 | 2.2889 | 39.33 | 2 | 280.2 | 2.7 | 103.7 | 8.7 |
| 3 2 0 | 2.2887 | 39.34 | 2 | 123.6 | 0.5 | 45.7 | 1.7 |
| −4 3 1 | 2.2730 | 39.62 | 2 | 223.8 | 1.7 | 43.1 | 1.5 |
| 3 −4 0 | 2.2680 | 39.71 | 2 | 240.9 | 2.0 | 38.5 | 1.2 |
| −1 3 3 | 2.2650 | 39.76 | 2 | 56.0 | 0.1 | 77.2 | 4.7 |
| 2 −3 3 | 2.2436 | 40.16 | 2 | 435.5 | 6.3 | 91.7 | 6.6 |
| 2 −4 2 | 2.2390 | 40.25 | 2 | 192.9 | 1.2 | 60.2 | 2.8 |
| −3 3 3 | 2.2290 | 40.43 | 2 | 73.7 | 0.2 | 50.8 | 2.0 |
| 1 0 4 | 2.2222 | 40.56 | 2 | 257.7 | 2.2 | 62.2 | 3.0 |
| 1 4 −2 | 2.2176 | 40.65 | 2 | 354.7 | 4.1 | 79.1 | 4.8 |
| 4 −1 1 | 2.2029 | 40.94 | 2 | 501.1 | 8.0 | 105.8 | 8.4 |
| −1 2 4 | 2.2022 | 40.95 | 2 | 94.3 | 0.3 | 39.9 | 1.2 |
| 1 4 0 | 2.1665 | 41.65 | 2 | 396.4 | 4.8 | 71.5 | 3.7 |
| 4 1 −3 | 2.1657 | 41.67 | 2 | 461.2 | 6.5 | 85.8 | 5.4 |
| 2 1 3 | 2.1301 | 42.40 | 2 | 277.0 | 2.3 | 72.5 | 3.7 |
| 1 1 −5 | 2.1267 | 42.47 | 2 | 444.5 | 5.8 | 58.8 | 2.4 |
| −3 4 2 | 2.1126 | 42.77 | 2 | 134.8 | 0.5 | 42.7 | 1.3 |
| 2 1 −5 | 2.1056 | 42.92 | 2 | 254.1 | 1.9 | 67.5 | 3.2 |
| 0 3 3 | 2.0993 | 43.05 | 2 | 292.0 | 2.4 | 80.8 | 4.5 |
| 4 0 −4 | 2.0969 | 43.10 | 2 | 241.9 | 1.7 | 73.8 | 3.7 |
| 4 −3 1 | 2.0951 | 43.14 | 2 | 205.1 | 1.2 | 25.7 | 0.5 |
| −4 3 3 | 2.0430 | 44.30 | 2 | 351.4 | 3.3 | 66.1 | 2.9 |
| 0 1 −5 | 2.0409 | 44.35 | 2 | 283.5 | 2.1 | 30.7 | 0.6 |
| 3 −1 3 | 2.0395 | 44.38 | 2 | 216.7 | 1.2 | 21.7 | 0.3 |
| 3 3 −1 | 2.0392 | 44.39 | 2 | 356.2 | 3.4 | 94.9 | 5.9 |
| 1 −5 1 | 2.0281 | 44.65 | 2 | 47.4 | 0.1 | 64.9 | 2.7 |
| 3 −4 2 | 2.0201 | 44.83 | 2 | 399.4 | 4.1 | 76.3 | 3.7 |
| −4 4 1 | 2.0179 | 44.88 | 2 | 159.0 | 0.7 | 63.6 | 2.6 |
| −5 2 2 | 2.0076 | 45.13 | 2 | 280.7 | 2.0 | 58.3 | 2.2 |
| 2 −2 4 | 2.0069 | 45.14 | 2 | 223.9 | 1.3 | 44.3 | 1.2 |
| 4 −4 0 | 2.0067 | 45.15 | 2 | 159.1 | 0.6 | 47.4 | 1.4 |
| 4 2 −2 | 2.0024 | 45.25 | 2 | 332.2 | 2.8 | 64.4 | 2.6 |
| 2 −5 1 | 1.9972 | 45.37 | 2 | 347.1 | 3.0 | 51.2 | 1.6 |
| 2 4 −2 | 1.9940 | 45.45 | 2 | 280.5 | 2.0 | 43.2 | 1.2 |
| −3 1 5 | 1.9812 | 45.76 | 2 | 168.8 | 0.7 | 78.9 | 3.9 |
| 4 −2 2 | 1.9698 | 46.04 | 2 | 213.3 | 1.1 | 50.7 | 1.6 |
| 3 −3 3 | 1.9657 | 46.14 | 2 | 327.2 | 2.6 | 59.0 | 2.1 |
| 0 5 −1 | 1.9650 | 46.16 | 2 | 155.6 | 0.6 | 48.2 | 1.4 |
| 0 4 −4 | 1.9450 | 46.66 | 2 | 410.4 | 4.0 | 78.8 | 3.7 |
| 5 −2 0 | 1.9389 | 46.82 | 2 | 290.2 | 2.0 | 31.4 | 0.6 |
| 1 4 −4 | 1.9105 | 47.56 | 2 | 271.3 | 1.7 | 52.6 | 1.6 |
| −3 5 1 | 1.8901 | 48.10 | 2 | 166.7 | 0.6 | 56.7 | 1.8 |
| 3 −5 1 | 1.8840 | 48.27 | 2 | 317.7 | 2.2 | 82.1 | 3.8 |
| 1 −1 5 | 1.8815 | 48.33 | 2 | 259.2 | 1.5 | 49.7 | 1.4 |
| 0 1 5 | 1.8780 | 48.43 | 2 | 357.3 | 2.8 | 80.2 | 3.6 |
| 4 0 2 | 1.8635 | 48.83 | 2 | 316.8 | 2.1 | 44.9 | 1.1 |
| 0 5 1 | 1.8183 | 50.13 | 2 | 447.7 | 4.0 | 68.2 | 2.5 |
| 5 0 −4 | 1.8175 | 50.15 | 2 | 453.2 | 4.1 | 111.0 | 6.5 |
| 1 4 2 | 1.8165 | 50.18 | 2 | 281.0 | 1.6 | 59.1 | 1.9 |
| 5 1 −3 | 1.8165 | 50.18 | 2 | 251.6 | 1.3 | 18.6 | 0.2 |
| 3 1 3 | 1.8000 | 50.67 | 2 | 465.4 | 4.3 | 121.8 | 7.7 |
| 3 3 1 | 1.7908 | 50.95 | 2 | 181.6 | 0.6 | 49.5 | 1.3 |
| 3 −5 2 | 1.7882 | 51.03 | 2 | 181.8 | 0.6 | 62.3 | 2.0 |
| 1 0 −6 | 1.7464 | 52.34 | 2 | 253.9 | 1.2 | 25.5 | 0.3 |
| 4 3 −3 | 1.7409 | 52.52 | 2 | 236.9 | 1.0 | 59.4 | 1.7 |
| 3 0 −6 | 1.7379 | 52.62 | 2 | 213.5 | 0.8 | 50.2 | 1.2 |
| 1 2 −6 | 1.7327 | 52.79 | 2 | 251.7 | 1.1 | 68.1 | 2.3 |
| −3 4 4 | 1.7302 | 52.87 | 2 | 258.2 | 1.2 | 39.1 | 0.7 |
| 4 −5 1 | 1.7247 | 53.05 | 2 | 448.0 | 3.6 | 74.5 | 2.7 |
| −2 3 5 | 1.7077 | 53.62 | 2 | 291.6 | 1.5 | 37.4 | 0.7 |
| −4 4 4 | 1.6718 | 54.87 | 2 | 424.7 | 3.0 | 76.6 | 2.7 |
| 2 3 3 | 1.6640 | 55.15 | 2 | 266.8 | 1.2 | 33.9 | 0.5 |
| 3 2 −6 | 1.6566 | 55.42 | 2 | 328.8 | 1.7 | 47.5 | 1.0 |
| 2 5 −3 | 1.6491 | 55.69 | 2 | 163.6 | 0.4 | 73.2 | 2.4 |
| −6 3 1 | 1.6425 | 55.94 | 2 | 286.1 | 1.3 | 27.1 | 0.3 |
| 5 1 1 | 1.5993 | 57.59 | 2 | 287.6 | 1.2 | 28.1 | 0.3 |
| −5 4 4 | 1.5714 | 58.71 | 2 | 305.1 | 1.3 | 41.2 | 0.7 |
| 0 3 5 | 1.5549 | 59.39 | 2 | 346.1 | 1.6 | 46.0 | 0.9 |
| 4 1 3 | 1.5425 | 59.92 | 2 | 29.2 | 0.0 | 56.5 | 1.3 |
| 1 5 −5 | 1.5391 | 60.06 | 2 | 320.9 | 1.4 | 41.5 | 0.7 |
| 5 0 −6 | 1.5284 | 60.53 | 2 | 331.8 | 1.4 | 62.2 | 1.5 |
| −1 6 2 | 1.5135 | 61.19 | 2 | 317.7 | 1.3 | 39.3 | 0.6 |
| 2 4 −6 | 1.5026 | 61.68 | 2 | 329.1 | 1.4 | 49.4 | 0.9 |
| 5 3 −1 | 1.4824 | 62.61 | 2 | 349.5 | 1.5 | 30.4 | 0.3 |
| −2 1 7 | 1.4738 | 63.02 | 2 | 358.0 | 1.5 | 44.5 | 0.7 |
| −7 3 1 | 1.4222 | 65.59 | 2 | 299.7 | 1.0 | 68.5 | 1.6 |
| 2 6 −4 | 1.3909 | 67.26 | 2 | 326.6 | 1.1 | 74.3 | 1.9 |
| 1 −3 7 | 1.3589 | 69.06 | 2 | 290.7 | 0.8 | 80.8 | 2.1 |

### Limits

As a test, six supercells were drawn from the harmonic phonons' own distribution of displacements, with zero-point motion. This is the rms force that the harmonic constants miss in them, as a share of the whole, at the first of 100, 300 and 600 K where it passes 40%. A large share need not shift an element's mean frequency much.

| T (K) | All atoms of S67 | H | Zn | Rb | Cs | Au |
| --- | --- | --- | --- | --- | --- | --- |
| 100 | 77% | 81% | 42% | 53% | 55% | 43% |

Texture, absorption, anomalous scattering and diffuse scattering are left out. The peaks' angles have no error bar, since the learned potential's relaxed structure is too far from DFT's for their lines to be compared. For these phonons DFT's structure of S67 was relaxed afresh in the learned potential, which changed it by 2.4% in volume and up to 0.93 Å in an atom's place. Only the thermal motion and expansion come from the result, which can differ from the search's structure too. In S67 77% of the rms force at 100 K isn't harmonic, so its values at that temperature and above are rough. No separate long-range electric term is added to the phonons, so the splitting of longitudinal from transverse optical modes is missing at Γ and rough near it. Ordinary hydrogen gives neutrons a large incoherent background, and the deuteride's strengths would differ.

## Local structure and the atoms' vibrations of polymorph S67

The phonons here are calculated in the learned interatomic potential that was used for the structure search.

Total scattering and X-ray absorption fine structure see distances between atoms, blurred by vibration. Neighbours tend to move together, so the blur is less than their separate motions would give. For two atoms joined by the unit vector d, the mean square relative displacement is σ² = d·U₁·d + d·U₂·d − 2⟨(d·u₁)(d·u₂)⟩, where U is an atom's own mean square displacement and the last term is summed over all the phonons with their phases.

### Polymorph S67

The phonons are the learned potential's, from a supercell of 360 atoms and a mesh of 6×6×6 wave vectors. Distances are those of its static structure, with no thermal expansion.

#### Near contacts

Each row is a set of contacts that symmetry makes equal, in the first shell of its two elements. Two elements are listed if their shortest distance is within 1.25 times the larger of their nearest-neighbour distances. A shell ends at the widest gap in their distances that begins within 1.35 times the shortest. σ² is in Å². The last column is the share of the two atoms' separate motion at 300 K that their moving together removes.

| Pair | Length (Å) | In the primitive cell | σ² at 20 K | σ² at 100 K | σ² at 200 K | σ² at 300 K | σ² at 450 K | σ² at 600 K | Correlation |
| --- | --- | --- | --- | --- | --- | --- | --- | --- | --- |
| H–H | 0.748 | 1 | 0.0078 | 0.0078 | 0.0078 | 0.0078 | 0.0078 | 0.0078 | 99% |
| H–H | 0.748 | 1 | 0.0078 | 0.0078 | 0.0078 | 0.0078 | 0.0078 | 0.0078 | 99% |
| H–H | 0.748 | 1 | 0.0078 | 0.0078 | 0.0078 | 0.0078 | 0.0078 | 0.0078 | 98% |
| H–H | 0.748 | 1 | 0.0078 | 0.0078 | 0.0078 | 0.0078 | 0.0078 | 0.0078 | 98% |
| H–H | 0.749 | 1 | 0.0078 | 0.0078 | 0.0078 | 0.0078 | 0.0078 | 0.0078 | 96% |
| H–H | 0.749 | 1 | 0.0078 | 0.0078 | 0.0078 | 0.0078 | 0.0078 | 0.0078 | 96% |
| Zn–H | 1.585 | 1 | 0.0098 | 0.0099 | 0.0099 | 0.0100 | 0.0101 | 0.0104 | 81% |
| Zn–H | 1.585 | 1 | 0.0098 | 0.0099 | 0.0099 | 0.0100 | 0.0101 | 0.0104 | 81% |
| Zn–H | 1.590 | 1 | 0.0100 | 0.0100 | 0.0100 | 0.0101 | 0.0103 | 0.0106 | 80% |
| Zn–H | 1.590 | 1 | 0.0100 | 0.0100 | 0.0100 | 0.0101 | 0.0103 | 0.0106 | 80% |
| Zn–H | 1.608 | 1 | 0.0105 | 0.0106 | 0.0106 | 0.0107 | 0.0109 | 0.0113 | 87% |
| Zn–H | 1.608 | 1 | 0.0105 | 0.0106 | 0.0106 | 0.0107 | 0.0109 | 0.0113 | 87% |
| Zn–H | 1.619 | 1 | 0.0108 | 0.0109 | 0.0109 | 0.0110 | 0.0112 | 0.0117 | 83% |
| Zn–H | 1.619 | 1 | 0.0109 | 0.0109 | 0.0109 | 0.0110 | 0.0112 | 0.0117 | 83% |
| Zn–H | 1.623 | 1 | 0.0109 | 0.0109 | 0.0110 | 0.0110 | 0.0113 | 0.0117 | 78% |
| Zn–H | 1.623 | 1 | 0.0109 | 0.0109 | 0.0110 | 0.0110 | 0.0113 | 0.0117 | 78% |
| Zn–H | 1.624 | 1 | 0.0109 | 0.0109 | 0.0110 | 0.0111 | 0.0113 | 0.0118 | 79% |
| Zn–H | 1.624 | 1 | 0.0109 | 0.0109 | 0.0110 | 0.0111 | 0.0113 | 0.0118 | 79% |
| Zn–H | 1.715 | 1 | 0.0134 | 0.0135 | 0.0138 | 0.0142 | 0.0151 | 0.0164 | 78% |
| Zn–H | 1.715 | 1 | 0.0134 | 0.0135 | 0.0138 | 0.0142 | 0.0151 | 0.0164 | 78% |
| Zn–H | 1.727 | 1 | 0.0138 | 0.0139 | 0.0142 | 0.0147 | 0.0157 | 0.0171 | 73% |
| Zn–H | 1.727 | 1 | 0.0138 | 0.0139 | 0.0142 | 0.0147 | 0.0156 | 0.0171 | 73% |
| Zn–H | 1.747 | 1 | 0.0149 | 0.0150 | 0.0153 | 0.0157 | 0.0169 | 0.0186 | 72% |
| Zn–H | 1.747 | 1 | 0.0149 | 0.0150 | 0.0153 | 0.0157 | 0.0169 | 0.0186 | 72% |
| Zn–H | 1.749 | 1 | 0.0149 | 0.0150 | 0.0153 | 0.0158 | 0.0169 | 0.0187 | 73% |
| Zn–H | 1.749 | 1 | 0.0149 | 0.0150 | 0.0153 | 0.0158 | 0.0169 | 0.0187 | 73% |
| Zn–H | 1.765 | 1 | 0.0156 | 0.0157 | 0.0161 | 0.0167 | 0.0181 | 0.0202 | 77% |
| Zn–H | 1.765 | 1 | 0.0156 | 0.0157 | 0.0161 | 0.0167 | 0.0181 | 0.0202 | 77% |
| Zn–H | 1.781 | 1 | 0.0162 | 0.0164 | 0.0169 | 0.0176 | 0.0193 | 0.0217 | 73% |
| Zn–H | 1.781 | 1 | 0.0162 | 0.0164 | 0.0169 | 0.0176 | 0.0193 | 0.0217 | 73% |
| Zn–H | 1.805 | 1 | 0.0170 | 0.0172 | 0.0177 | 0.0186 | 0.0206 | 0.0234 | 67% |
| Zn–H | 1.805 | 1 | 0.0170 | 0.0172 | 0.0177 | 0.0186 | 0.0206 | 0.0233 | 67% |
| Zn–H | 1.808 | 1 | 0.0171 | 0.0174 | 0.0179 | 0.0188 | 0.0209 | 0.0237 | 66% |
| Zn–H | 1.808 | 1 | 0.0171 | 0.0174 | 0.0179 | 0.0188 | 0.0209 | 0.0237 | 66% |
| Zn–H | 1.862 | 1 | 0.0216 | 0.0217 | 0.0223 | 0.0236 | 0.0270 | 0.0315 | 60% |
| Zn–H | 1.862 | 1 | 0.0216 | 0.0217 | 0.0223 | 0.0236 | 0.0270 | 0.0315 | 60% |
| Zn–H | 1.872 | 1 | 0.0215 | 0.0217 | 0.0224 | 0.0237 | 0.0272 | 0.0318 | 59% |
| Zn–H | 1.872 | 1 | 0.0215 | 0.0217 | 0.0223 | 0.0237 | 0.0272 | 0.0318 | 58% |
| Rb–H | 2.779 | 1 | 0.0195 | 0.0238 | 0.0311 | 0.0392 | 0.0525 | 0.0663 | 40% |
| Rb–H | 2.780 | 1 | 0.0195 | 0.0238 | 0.0310 | 0.0392 | 0.0524 | 0.0663 | 40% |
| Rb–H | 2.782 | 1 | 0.0287 | 0.0309 | 0.0355 | 0.0420 | 0.0541 | 0.0674 | 50% |
| Rb–H | 2.782 | 1 | 0.0287 | 0.0309 | 0.0355 | 0.0420 | 0.0541 | 0.0675 | 50% |
| Rb–H | 2.803 | 1 | 0.0255 | 0.0281 | 0.0329 | 0.0390 | 0.0501 | 0.0623 | 44% |
| Rb–H | 2.804 | 1 | 0.0255 | 0.0281 | 0.0329 | 0.0391 | 0.0501 | 0.0624 | 44% |
| Rb–H | 2.917 | 1 | 0.0286 | 0.0317 | 0.0376 | 0.0453 | 0.0590 | 0.0741 | 38% |
| Rb–H | 2.917 | 1 | 0.0286 | 0.0317 | 0.0377 | 0.0454 | 0.0591 | 0.0742 | 38% |
| Rb–H | 2.917 | 1 | 0.0322 | 0.0368 | 0.0456 | 0.0567 | 0.0759 | 0.0966 | 49% |
| Rb–H | 2.918 | 1 | 0.0322 | 0.0368 | 0.0456 | 0.0567 | 0.0759 | 0.0965 | 49% |
| Rb–H | 2.924 | 1 | 0.0302 | 0.0337 | 0.0403 | 0.0489 | 0.0641 | 0.0807 | 34% |
| Rb–H | 2.924 | 1 | 0.0302 | 0.0337 | 0.0403 | 0.0489 | 0.0641 | 0.0807 | 34% |
| Rb–H | 2.934 | 1 | 0.0303 | 0.0351 | 0.0439 | 0.0545 | 0.0727 | 0.0923 | 34% |
| Rb–H | 2.934 | 1 | 0.0302 | 0.0351 | 0.0438 | 0.0544 | 0.0726 | 0.0921 | 34% |
| Rb–H | 2.945 | 1 | 0.0165 | 0.0225 | 0.0320 | 0.0418 | 0.0569 | 0.0724 | 28% |
| Rb–H | 2.945 | 1 | 0.0165 | 0.0225 | 0.0320 | 0.0418 | 0.0569 | 0.0724 | 28% |
| Rb–H | 2.950 | 1 | 0.0414 | 0.0442 | 0.0532 | 0.0663 | 0.0894 | 0.1142 | 41% |
| Rb–H | 2.951 | 1 | 0.0416 | 0.0444 | 0.0535 | 0.0668 | 0.0901 | 0.1152 | 41% |
| Rb–H | 2.968 | 1 | 0.0306 | 0.0344 | 0.0419 | 0.0514 | 0.0679 | 0.0858 | 37% |
| Rb–H | 2.968 | 1 | 0.0306 | 0.0344 | 0.0419 | 0.0514 | 0.0679 | 0.0858 | 37% |
| Rb–H | 2.990 | 1 | 0.0421 | 0.0453 | 0.0551 | 0.0691 | 0.0937 | 0.1200 | 40% |
| Rb–H | 2.991 | 1 | 0.0423 | 0.0455 | 0.0554 | 0.0696 | 0.0945 | 0.1210 | 40% |
| Rb–H | 3.034 | 1 | 0.0188 | 0.0255 | 0.0358 | 0.0464 | 0.0629 | 0.0799 | 16% |
| Rb–H | 3.034 | 1 | 0.0188 | 0.0256 | 0.0359 | 0.0465 | 0.0631 | 0.0802 | 15% |
| Rb–H | 3.053 | 1 | 0.0501 | 0.0546 | 0.0700 | 0.0907 | 0.1257 | 0.1625 | 43% |
| Rb–H | 3.053 | 1 | 0.0501 | 0.0546 | 0.0700 | 0.0907 | 0.1257 | 0.1626 | 43% |
| Rb–H | 3.069 | 1 | 0.0397 | 0.0485 | 0.0645 | 0.0840 | 0.1163 | 0.1502 | 22% |
| Rb–H | 3.069 | 1 | 0.0397 | 0.0485 | 0.0646 | 0.0842 | 0.1166 | 0.1506 | 22% |
| Rb–H | 3.144 | 1 | 0.0655 | 0.0724 | 0.0997 | 0.1347 | 0.1916 | 0.2504 | 37% |
| Rb–H | 3.144 | 1 | 0.0654 | 0.0723 | 0.0996 | 0.1344 | 0.1912 | 0.2499 | 36% |
| Rb–H | 3.145 | 1 | 0.0382 | 0.0492 | 0.0680 | 0.0896 | 0.1249 | 0.1617 | 15% |
| Rb–H | 3.146 | 1 | 0.0382 | 0.0492 | 0.0681 | 0.0899 | 0.1253 | 0.1622 | 15% |
| Rb–H | 3.173 | 1 | 0.0682 | 0.0974 | 0.1532 | 0.2154 | 0.3126 | 0.4118 | 18% |
| Rb–H | 3.178 | 1 | 0.0685 | 0.0982 | 0.1546 | 0.2174 | 0.3158 | 0.4160 | 18% |
| Rb–H | 3.217 | 1 | 0.0672 | 0.0855 | 0.1281 | 0.1774 | 0.2555 | 0.3356 | 18% |
| Rb–H | 3.219 | 1 | 0.0672 | 0.0856 | 0.1282 | 0.1776 | 0.2560 | 0.3362 | 18% |
| Rb–H | 3.232 | 1 | 0.0703 | 0.0878 | 0.1318 | 0.1829 | 0.2638 | 0.3467 | 18% |
| Rb–H | 3.233 | 1 | 0.0703 | 0.0880 | 0.1321 | 0.1833 | 0.2645 | 0.3475 | 17% |
| Rb–H | 3.242 | 1 | 0.0253 | 0.0353 | 0.0505 | 0.0666 | 0.0920 | 0.1184 | 8% |
| Rb–H | 3.242 | 1 | 0.0253 | 0.0353 | 0.0504 | 0.0664 | 0.0918 | 0.1181 | 9% |
| Rb–H | 3.357 | 1 | 0.0763 | 0.1219 | 0.2016 | 0.2882 | 0.4221 | 0.5580 | 13% |
| Rb–H | 3.364 | 1 | 0.0765 | 0.1225 | 0.2028 | 0.2900 | 0.4249 | 0.5616 | 13% |
| Rb–H | 3.719 | 1 | 0.0408 | 0.0529 | 0.0743 | 0.0992 | 0.1395 | 0.1812 | 15% |
| Rb–H | 3.720 | 1 | 0.0408 | 0.0529 | 0.0744 | 0.0993 | 0.1396 | 0.1814 | 14% |
| Cs–H | 2.862 | 1 | 0.0196 | 0.0223 | 0.0272 | 0.0331 | 0.0431 | 0.0538 | 50% |
| Cs–H | 2.862 | 1 | 0.0196 | 0.0223 | 0.0272 | 0.0331 | 0.0431 | 0.0538 | 50% |
| Cs–H | 2.901 | 1 | 0.0149 | 0.0183 | 0.0239 | 0.0298 | 0.0391 | 0.0488 | 43% |
| Cs–H | 2.901 | 1 | 0.0149 | 0.0183 | 0.0239 | 0.0298 | 0.0391 | 0.0488 | 43% |
| Cs–H | 2.903 | 1 | 0.0246 | 0.0269 | 0.0311 | 0.0365 | 0.0464 | 0.0575 | 51% |
| Cs–H | 2.903 | 1 | 0.0246 | 0.0269 | 0.0311 | 0.0366 | 0.0465 | 0.0576 | 51% |
| Cs–H | 2.916 | 1 | 0.0251 | 0.0270 | 0.0305 | 0.0352 | 0.0441 | 0.0542 | 43% |
| Cs–H | 2.916 | 1 | 0.0251 | 0.0270 | 0.0305 | 0.0352 | 0.0441 | 0.0543 | 43% |
| Cs–H | 2.925 | 1 | 0.0277 | 0.0294 | 0.0329 | 0.0382 | 0.0483 | 0.0597 | 51% |
| Cs–H | 2.925 | 1 | 0.0277 | 0.0294 | 0.0329 | 0.0382 | 0.0483 | 0.0597 | 51% |
| Cs–H | 2.941 | 1 | 0.0240 | 0.0263 | 0.0303 | 0.0354 | 0.0447 | 0.0551 | 46% |
| Cs–H | 2.942 | 1 | 0.0240 | 0.0263 | 0.0303 | 0.0354 | 0.0446 | 0.0551 | 46% |
| Cs–H | 3.003 | 1 | 0.0165 | 0.0208 | 0.0273 | 0.0340 | 0.0446 | 0.0558 | 29% |
| Cs–H | 3.003 | 1 | 0.0165 | 0.0208 | 0.0273 | 0.0341 | 0.0447 | 0.0558 | 29% |
| Cs–H | 3.033 | 1 | 0.0281 | 0.0312 | 0.0369 | 0.0442 | 0.0573 | 0.0718 | 37% |
| Cs–H | 3.033 | 1 | 0.0281 | 0.0312 | 0.0369 | 0.0442 | 0.0573 | 0.0718 | 37% |
| Cs–H | 3.119 | 1 | 0.0420 | 0.0453 | 0.0547 | 0.0683 | 0.0923 | 0.1181 | 58% |
| Cs–H | 3.120 | 1 | 0.0420 | 0.0454 | 0.0548 | 0.0685 | 0.0927 | 0.1186 | 58% |
| Cs–H | 3.139 | 1 | 0.0336 | 0.0413 | 0.0545 | 0.0702 | 0.0962 | 0.1237 | 53% |
| Cs–H | 3.140 | 1 | 0.0336 | 0.0414 | 0.0546 | 0.0704 | 0.0965 | 0.1240 | 53% |
| Cs–H | 3.160 | 1 | 0.0311 | 0.0357 | 0.0441 | 0.0545 | 0.0726 | 0.0920 | 36% |
| Cs–H | 3.160 | 1 | 0.0311 | 0.0357 | 0.0441 | 0.0545 | 0.0725 | 0.0919 | 36% |
| Cs–H | 3.167 | 1 | 0.0441 | 0.0520 | 0.0687 | 0.0897 | 0.1246 | 0.1612 | 40% |
| Cs–H | 3.170 | 1 | 0.0444 | 0.0526 | 0.0698 | 0.0913 | 0.1269 | 0.1643 | 40% |
| Cs–H | 3.170 | 1 | 0.0325 | 0.0382 | 0.0483 | 0.0607 | 0.0818 | 0.1043 | 32% |
| Cs–H | 3.171 | 1 | 0.0325 | 0.0383 | 0.0485 | 0.0609 | 0.0821 | 0.1048 | 32% |
| Cs–H | 3.184 | 1 | 0.0410 | 0.0460 | 0.0579 | 0.0737 | 0.1007 | 0.1294 | 41% |
| Cs–H | 3.186 | 1 | 0.0412 | 0.0464 | 0.0587 | 0.0748 | 0.1024 | 0.1316 | 41% |
| Cs–H | 3.193 | 1 | 0.0512 | 0.0540 | 0.0670 | 0.0860 | 0.1185 | 0.1530 | 36% |
| Cs–H | 3.193 | 1 | 0.0512 | 0.0540 | 0.0670 | 0.0860 | 0.1186 | 0.1530 | 36% |
| Cs–H | 3.252 | 1 | 0.0536 | 0.0577 | 0.0739 | 0.0965 | 0.1345 | 0.1744 | 53% |
| Cs–H | 3.253 | 1 | 0.0537 | 0.0580 | 0.0744 | 0.0972 | 0.1356 | 0.1758 | 53% |
| Cs–H | 3.277 | 1 | 0.0548 | 0.0596 | 0.0776 | 0.1020 | 0.1426 | 0.1852 | 34% |
| Cs–H | 3.277 | 1 | 0.0548 | 0.0596 | 0.0776 | 0.1019 | 0.1425 | 0.1850 | 34% |
| Cs–H | 3.291 | 1 | 0.0612 | 0.0701 | 0.0971 | 0.1310 | 0.1860 | 0.2429 | 28% |
| Cs–H | 3.292 | 1 | 0.0611 | 0.0699 | 0.0968 | 0.1305 | 0.1853 | 0.2420 | 28% |
| Cs–H | 3.293 | 1 | 0.0456 | 0.0616 | 0.0883 | 0.1193 | 0.1690 | 0.2205 | 14% |
| Cs–H | 3.295 | 1 | 0.0457 | 0.0618 | 0.0888 | 0.1199 | 0.1700 | 0.2218 | 14% |
| Cs–H | 3.317 | 1 | 0.0233 | 0.0327 | 0.0463 | 0.0608 | 0.0836 | 0.1073 | 10% |
| Cs–H | 3.317 | 1 | 0.0233 | 0.0327 | 0.0463 | 0.0608 | 0.0837 | 0.1074 | 10% |
| Cs–H | 3.476 | 1 | 0.0746 | 0.0935 | 0.1427 | 0.1996 | 0.2892 | 0.3807 | 18% |
| Cs–H | 3.476 | 1 | 0.0745 | 0.0932 | 0.1420 | 0.1985 | 0.2875 | 0.3785 | 19% |
| H–Au | 1.728 | 1 | 0.0111 | 0.0111 | 0.0113 | 0.0114 | 0.0118 | 0.0125 | 72% |
| H–Au | 1.728 | 1 | 0.0111 | 0.0111 | 0.0113 | 0.0114 | 0.0118 | 0.0125 | 72% |
| H–Au | 1.740 | 1 | 0.0116 | 0.0116 | 0.0117 | 0.0119 | 0.0123 | 0.0131 | 73% |
| H–Au | 1.740 | 1 | 0.0116 | 0.0116 | 0.0118 | 0.0119 | 0.0124 | 0.0131 | 73% |
| Cs–Au | 3.543 | 1 | 0.0039 | 0.0104 | 0.0200 | 0.0297 | 0.0445 | 0.0592 | 47% |
| Cs–Au | 3.544 | 1 | 0.0039 | 0.0104 | 0.0200 | 0.0297 | 0.0445 | 0.0592 | 48% |
| Cs–Au | 3.732 | 1 | 0.0055 | 0.0180 | 0.0353 | 0.0528 | 0.0790 | 0.1053 | 21% |
| Cs–Au | 3.732 | 1 | 0.0055 | 0.0180 | 0.0352 | 0.0526 | 0.0788 | 0.1050 | 20% |

Where a shell is narrow, a measurement sees its thermal σ² and the static variance of its lengths added together. By kind, and split at any gap of over 0.2 Å, these are:

| Pair | Contacts in the primitive cell | Mean length (Å) | Static variance (Å²) | Thermal σ² at 20 K (Å²) | At 300 K | Range of lengths (Å) | Range of σ² at 300 K |
| --- | --- | --- | --- | --- | --- | --- | --- |
| H–H | 6 | 0.748 | 0.0000 | 0.0078 | 0.0078 | 0.748 to 0.749 | 0.0078 to 0.0078 |
| Zn–H | 32 | 1.718 | 0.0089 | 0.0143 | 0.0152 | 1.585 to 1.872 | 0.0100 to 0.0237 |
| Rb–H from 2.78 Å | 42 | 3.028 | 0.0248 | 0.0403 | 0.0920 | 2.779 to 3.364 | 0.0390 to 0.2900 |
| Rb–H from 3.72 Å | 2 | 3.720 | 0.0000 | 0.0408 | 0.0993 | 3.719 to 3.720 | 0.0992 to 0.0993 |
| Cs–H | 42 | 3.120 | 0.0275 | 0.0366 | 0.0714 | 2.862 to 3.476 | 0.0298 to 0.1996 |
| H–Au | 4 | 1.734 | 0.0000 | 0.0113 | 0.0117 | 1.728 to 1.740 | 0.0114 to 0.0119 |
| Cs–Au | 4 | 3.638 | 0.0089 | 0.0047 | 0.0412 | 3.543 to 3.732 | 0.0297 to 0.0528 |

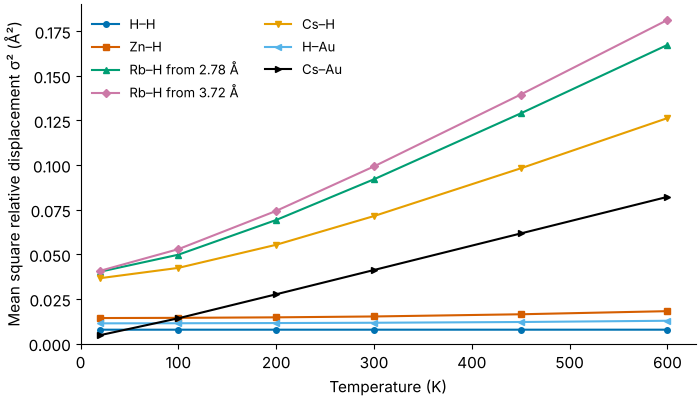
The mean σ² of each kind of near contact in S67. A stiff bond has a small value that rises slowly.

#### Pair distribution

Every pair within 13.5 Å adds a Gaussian of variance σ² at its distance. With ρᵢⱼ(r) the pairs of two elements per Å and per atom, each counted from both of its atoms, ρ the atoms per Å³ and w an element's weight, G(r) = Σ wᵢ·wⱼ·ρᵢⱼ(r)/(⟨w⟩²·r) − 4πr·ρ. Here ρ = 1/16.321. For X-rays w is taken as the atomic number. At 300 K, in 1/Å²:

| r (Å) | X-rays |
| --- | --- |
| 1.20 | −0.92 |
| 1.30 | −1.00 |
| 1.40 | −1.06 |
| 1.50 | −1.08 |
| 1.60 | −1.06 |
| 1.70 | −1.09 |
| 1.80 | −1.22 |
| 1.90 | −1.38 |
| 2.00 | −1.51 |
| 2.10 | −1.61 |
| 2.20 | −1.68 |
| 2.30 | −1.72 |
| 2.40 | −0.98 |
| 2.50 | 3.26 |
| 2.60 | 6.82 |
| 2.70 | 3.10 |
| 2.80 | −0.02 |
| 2.90 | −0.75 |
| 3.00 | −0.64 |
| 3.10 | −0.89 |
| 3.20 | −1.44 |
| 3.30 | −1.41 |
| 3.40 | −0.60 |
| 3.50 | 0.61 |
| 3.60 | 1.64 |
| 3.70 | 1.92 |
| 3.80 | 1.41 |
| 3.90 | 0.47 |
| 4.00 | −0.32 |
| 4.10 | −0.57 |
| 4.20 | −0.46 |
| 4.30 | −0.50 |
| 4.40 | −0.68 |
| 4.50 | −0.59 |
| 4.60 | −0.02 |
| 4.70 | 0.74 |
| 4.80 | 0.92 |
| 4.90 | 0.53 |
| 5.00 | 0.23 |
| 5.10 | −0.01 |
| 5.20 | −0.32 |
| 5.30 | −0.60 |
| 5.40 | −0.82 |
| 5.50 | −1.03 |
| 5.60 | −1.25 |
| 5.70 | −1.37 |
| 5.80 | −1.21 |
| 5.90 | −0.74 |
| 6.00 | −0.16 |
| 6.10 | 0.27 |
| 6.20 | 0.26 |
| 6.30 | −0.25 |
| 6.40 | −0.98 |
| 6.50 | −1.51 |
| 6.60 | −1.59 |
| 6.70 | −1.24 |
| 6.80 | −0.60 |
| 6.90 | 0.07 |
| 7.00 | 0.52 |
| 7.10 | 0.69 |
| 7.20 | 0.59 |
| 7.30 | 0.31 |
| 7.40 | 0.02 |
| 7.50 | −0.06 |
| 7.60 | 0.18 |
| 7.70 | 0.47 |
| 7.80 | 0.31 |
| 7.90 | −0.27 |
| 8.00 | −0.72 |

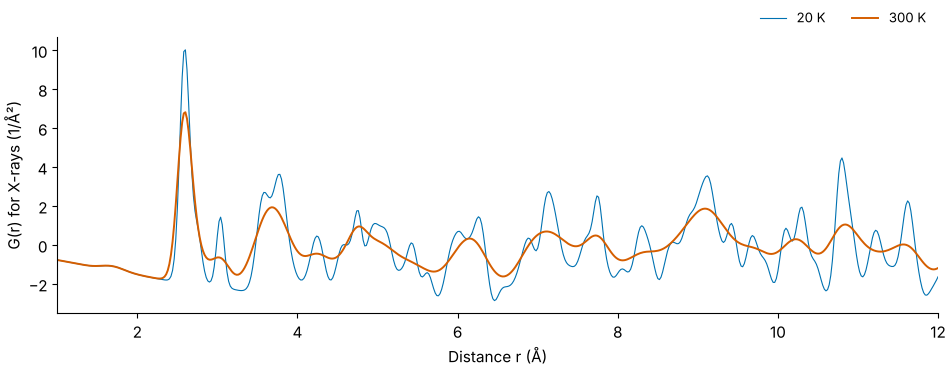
The reduced pair distribution function of S67 at 20 and 300 K, weighted for X-rays. The peaks' widths come from harmonic vibration alone, with no instrument's blur.

#### Kinetic energies and isotopes

An atom's kinetic energy K is half of its share of every mode's energy, and its mean force constant is its mass times its mean square angular frequency. K exceeds the classical 3kT/2 by an amount that, when hot, goes as the force constant over the mass, so among one element's sites the stiffest draws the heavy isotopes most. Modes too soft to count elsewhere are given their classical energy here. For a nominal isotope one unit heavier than the element's mean mass m, whether or not it has one, ln β = (K/kT − 3/2)/(m + 1), to first order in the mass. For the first site below at 300 K that is (105.466/25.852 − 1.5)/(1.01 + 1) = 1284.67×10⁻³. Between two phases at equilibrium the difference of their 1000 ln β is the vibrational part of the fractionation, per thousand. In the heaviest elements the nucleus's size matters more.

| Element | Atoms | Nearest neighbour (Å) | K at 20 K (meV) | K at 300 K | K at 600 K | Force constant (N/m) | 1000 ln β at 300 K | At 600 K |
| --- | --- | --- | --- | --- | --- | --- | --- | --- |
| H | 1 | 0.748 | 90.328 | 105.466 | 134.688 | 189 | 1284.67 | 550.29 |
| H | 1 | 0.748 | 87.318 | 104.129 | 134.046 | 188 | 1258.91 | 544.11 |
| H | 1 | 0.749 | 92.863 | 106.922 | 135.398 | 189 | 1312.70 | 557.13 |
| H | 1 | 0.748 | 90.335 | 105.473 | 134.691 | 189 | 1284.81 | 550.32 |
| H | 1 | 0.748 | 87.326 | 104.130 | 134.048 | 188 | 1258.93 | 544.12 |
| H | 1 | 0.749 | 92.831 | 106.892 | 135.381 | 189 | 1312.13 | 556.96 |
| H | 1 | 1.747 | 89.636 | 92.741 | 111.245 | 60 | 1039.53 | 324.49 |
| H | 1 | 1.715 | 90.317 | 93.974 | 112.576 | 63 | 1063.28 | 337.31 |
| H | 1 | 1.619 | 82.919 | 88.703 | 110.474 | 62 | 961.75 | 317.06 |
| H | 1 | 1.749 | 90.332 | 93.452 | 111.822 | 61 | 1053.23 | 330.05 |
| H | 1 | 1.727 | 89.590 | 92.923 | 111.586 | 61 | 1043.04 | 327.77 |
| H | 1 | 1.619 | 82.914 | 88.699 | 110.470 | 62 | 961.67 | 317.03 |
| H | 1 | 1.728 | 86.983 | 92.291 | 112.766 | 66 | 1030.86 | 339.14 |
| H | 1 | 1.585 | 84.085 | 91.089 | 113.413 | 70 | 1007.71 | 345.37 |
| H | 1 | 1.624 | 87.046 | 91.552 | 112.105 | 65 | 1016.62 | 332.77 |
| H | 1 | 1.740 | 85.263 | 90.382 | 111.038 | 62 | 994.09 | 322.50 |
| H | 1 | 1.585 | 84.069 | 91.077 | 113.405 | 70 | 1007.49 | 345.29 |
| H | 1 | 1.623 | 87.581 | 91.872 | 112.262 | 65 | 1022.79 | 334.29 |
| H | 1 | 0.748 | 93.007 | 106.658 | 135.270 | 189 | 1307.63 | 555.89 |
| H | 1 | 0.748 | 89.728 | 105.081 | 134.545 | 189 | 1277.25 | 548.91 |
| H | 1 | 0.749 | 93.130 | 107.229 | 135.586 | 189 | 1318.63 | 558.94 |
| H | 1 | 0.748 | 92.962 | 106.640 | 135.263 | 189 | 1307.28 | 555.82 |
| H | 1 | 0.748 | 89.760 | 105.096 | 134.552 | 189 | 1277.53 | 548.98 |
| H | 1 | 0.749 | 93.153 | 107.246 | 135.595 | 189 | 1318.96 | 559.03 |
| H | 1 | 1.749 | 90.337 | 93.457 | 111.826 | 61 | 1053.32 | 330.08 |
| H | 1 | 1.727 | 89.584 | 92.918 | 111.583 | 61 | 1042.95 | 327.75 |
| H | 1 | 1.608 | 85.490 | 91.290 | 112.492 | 66 | 1011.59 | 336.50 |
| H | 1 | 1.747 | 89.646 | 92.751 | 111.253 | 60 | 1039.73 | 324.57 |
| H | 1 | 1.715 | 90.310 | 93.968 | 112.572 | 63 | 1063.17 | 337.27 |
| H | 1 | 1.608 | 85.455 | 91.264 | 112.474 | 66 | 1011.09 | 336.33 |
| H | 1 | 1.740 | 85.264 | 90.383 | 111.039 | 62 | 994.11 | 322.50 |
| H | 1 | 1.590 | 84.642 | 91.169 | 113.226 | 69 | 1009.25 | 343.57 |
| H | 1 | 1.623 | 87.582 | 91.873 | 112.263 | 65 | 1022.80 | 334.30 |
| H | 1 | 1.728 | 86.981 | 92.291 | 112.767 | 66 | 1030.86 | 339.15 |
| H | 1 | 1.590 | 84.617 | 91.155 | 113.221 | 69 | 1008.99 | 343.52 |
| H | 1 | 1.624 | 87.045 | 91.550 | 112.103 | 65 | 1016.59 | 332.75 |
| Zn | 1 | 1.619 | 13.760 | 41.178 | 78.886 | 147 | 1.40 | 0.39 |
| Zn | 1 | 1.585 | 13.054 | 41.109 | 78.883 | 150 | 1.36 | 0.39 |
| Zn | 1 | 1.624 | 13.098 | 40.829 | 78.682 | 124 | 1.20 | 0.33 |
| Zn | 1 | 1.619 | 13.760 | 41.178 | 78.886 | 147 | 1.40 | 0.39 |
| Zn | 1 | 1.623 | 13.136 | 40.832 | 78.685 | 124 | 1.20 | 0.33 |
| Zn | 1 | 1.590 | 13.132 | 41.102 | 78.876 | 148 | 1.35 | 0.38 |
| Zn | 1 | 1.608 | 13.834 | 41.210 | 78.908 | 150 | 1.42 | 0.39 |
| Zn | 1 | 1.590 | 13.129 | 41.103 | 78.876 | 148 | 1.35 | 0.38 |
| Zn | 1 | 1.623 | 13.136 | 40.832 | 78.685 | 124 | 1.20 | 0.33 |
| Zn | 1 | 1.608 | 13.833 | 41.209 | 78.907 | 150 | 1.42 | 0.39 |
| Zn | 1 | 1.624 | 13.096 | 40.829 | 78.682 | 124 | 1.20 | 0.33 |
| Zn | 1 | 1.585 | 13.051 | 41.109 | 78.882 | 150 | 1.36 | 0.39 |
| Rb | 1 | 2.782 | 6.197 | 39.158 | 77.748 | 26 | 0.17 | 0.04 |
| Rb | 1 | 2.780 | 6.163 | 39.140 | 77.739 | 25 | 0.16 | 0.04 |
| Rb | 1 | 2.782 | 6.200 | 39.158 | 77.748 | 26 | 0.17 | 0.04 |
| Rb | 1 | 2.779 | 6.159 | 39.140 | 77.739 | 25 | 0.16 | 0.04 |
| Cs | 1 | 2.903 | 5.248 | 39.053 | 77.695 | 30 | 0.08 | 0.02 |
| Cs | 1 | 2.862 | 5.718 | 39.100 | 77.719 | 35 | 0.09 | 0.02 |
| Cs | 1 | 2.903 | 5.251 | 39.053 | 77.696 | 30 | 0.08 | 0.02 |
| Cs | 1 | 2.862 | 5.716 | 39.099 | 77.719 | 35 | 0.09 | 0.02 |
| Au | 1 | 1.740 | 8.512 | 39.664 | 78.022 | 150 | 0.17 | 0.05 |
| Au | 1 | 1.740 | 8.512 | 39.664 | 78.022 | 150 | 0.17 | 0.05 |
| Au | 1 | 1.728 | 8.475 | 39.656 | 78.020 | 150 | 0.17 | 0.05 |
| Au | 1 | 1.728 | 8.476 | 39.656 | 78.020 | 150 | 0.17 | 0.05 |

### Limits

As a test, six supercells were drawn from the harmonic phonons' own distribution of displacements, with zero-point motion. This is the rms force that the harmonic constants miss in them, as a share of the whole, at the first of 100, 300 and 600 K where it passes 40%. A large share need not shift an element's mean frequency much.

| T (K) | All atoms of S67 | H | Zn | Rb | Cs | Au |
| --- | --- | --- | --- | --- | --- | --- |
| 100 | 77% | 81% | 42% | 53% | 55% | 43% |

The motion is harmonic, so the peaks are symmetric. These values have no error bar of their own. For these phonons DFT's structure of S67 was relaxed afresh in the learned potential, which changed it by 2.4% in volume and up to 0.93 Å in an atom's place. The phonons are those of the result, which can differ from the search's structure too. In S67 77% of the rms force at 100 K isn't harmonic, so its values at that temperature and above are rough. No separate long-range electric term is added to the phonons, so the splitting of longitudinal from transverse optical modes is missing at Γ and rough near it. The Cs–H shell has no clear end, as the next distance after 3.476 Å is 3.743 Å. No G(r) is given for neutrons, since the mean scattering length that divides it is near zero or isn't tabulated. Hydrogen's ln β is rough, since it is first order in a mass that doubles.

## Optical properties of CsRbZn3AuH9 in polymorph S67

It is one ordered structure, in space group P1.

#### Set-up

The cell has 60 atoms, and these vectors in Å, which fix the axes x, y and z and all fractional coordinates: a₁ = (10.0137, 0.0051, -0.0014); a₂ = (-2.9773, 9.6367, 0.0032); a₃ = (-3.3330, -2.2877, 9.9069). The ground state is that of r²SCAN+rVV10 in VASP, at 600 eV on a 3×3×3 mesh, with 328 valence electrons.

```
       N       E                     dE             d eps       ncg     rms          rms(c)
DAV:   1    -0.599676082349E+03   -0.59968E+03   -0.87066E+00  9645   0.218E+01    0.952E+00
DAV:   2    -0.599266364156E+03    0.40972E+00   -0.15421E+00 10905   0.198E+01    0.771E+00
DAV:   3    -0.599287759121E+03   -0.21395E-01   -0.52414E-01 11820   0.494E+00    0.549E+00
DAV:   4    -0.599309460031E+03   -0.21701E-01   -0.15386E-01 11370   0.512E+00    0.204E+00
DAV:   5    -0.599292495478E+03    0.16965E-01   -0.70289E-02 10620   0.525E+00    0.221E+00
DAV:   6    -0.599294624647E+03   -0.21292E-02   -0.23902E-02 12330   0.155E+00    0.651E-01
DAV:   7    -0.599295208188E+03   -0.58354E-03   -0.58039E-03 12495   0.451E-01    0.910E-01
DAV:   8    -0.599295520981E+03   -0.31279E-03   -0.19876E-03 12510   0.499E-01    0.812E-01
DAV:   9    -0.599295486904E+03    0.34078E-04   -0.56385E-04 11580   0.378E-01    0.411E-01
DAV:  10    -0.599295406126E+03    0.80778E-04   -0.30500E-04 11520   0.152E-01    0.874E-02
DAV:  11    -0.599295400101E+03    0.60253E-05   -0.12093E-04  8700   0.825E-02
   1 F= -.59929540E+03 E0= -.59929540E+03  d E =-.307133E-35
```

Its density was then held while many empty bands were found on other meshes. ε₂ is the sum of the squared dipoles of all the vertical transitions at each energy, broadened by Gaussians of 0.1 eV, since tetrahedra need too much memory in so large a cell. This treats electrons and holes as independent, so it has no excitons, no local fields and no transitions that need a phonon. These are the optical run's main settings.

```
ENCUT = 600
NBANDS = 433
ISMEAR = 0
SIGMA = 0.1
METAGGA = R2SCAN
LUSE_VDW = True
BPARAM = 11.95
CPARAM = 0.0093
ICHARG = 11
LOPTICS = True
OMEGAMAX = 120
NEDOS = 12001
CSHIFT = 1e-06
```

#### Convergence

Both meshes are moved off Γ by half a step, along each axis that has more than one point. A point that lies right on a light band's edge gives that edge too much weight, and here the edge is at Γ.

On the 3×2×2 mesh VASP's real part begins with the static tensor:

```
  frequency dependent      REAL DIELECTRIC FUNCTION (independent particle, no local field effects) density-density
     E(ev)        X           Y           Z
    0.000000    4.478810   13.681612   10.628288
```

On the 4×3×3 mesh VASP's real part begins with the static tensor:

```
  frequency dependent      REAL DIELECTRIC FUNCTION (independent particle, no local field effects) density-density
     E(ev)        X           Y           Z
    0.000000    4.472559   10.959408    8.795211
```

| Mesh | Distinct points | Bands | Complete to (eV) | Least direct gap (eV) | ε₁(0) along x | Along y | Along z | Mean |
| --- | --- | --- | --- | --- | --- | --- | --- | --- |
| 3×2×2 | 6 | 480 | 23.38 | 0.860 | 4.478 | 13.653 | 10.607 | 9.579 |
| 4×3×3 | 18 | 480 | 23.28 | 0.856 | 4.472 | 10.926 | 8.774 | 8.057 |

A run is complete up to its top band's lowest level, measured from the valence top. VASP rounds the number of bands up to suit its processors, so two meshes can have unlike numbers. The finer mesh is the one used from here on. As a check, the static limit was also summed directly from the dipoles at the mesh's points, as ε = 1 + (8π e²/V) Σ w r²/ΔE, where r² is the squared dipole as a mean over x, y and z, with e² = 14.400 eV Å, V = 956.17 Å³ and w each point's weight with its spins. That gives 8.055, against 8.076 from VASP. Up to 21 eV, where both runs are complete, this sum is 9.481 on the coarser mesh and 7.969 on the finer. The table shows how this sum and the oscillator strengths build up with the transitions' energy.

| Up to (eV) | ε₁(0) so far | Electrons' worth of strength |
| --- | --- | --- |
| 1 | 3.030 | 1.12 |
| 2 | 4.720 | 2.77 |
| 3 | 5.071 | 4.11 |
| 4 | 5.457 | 7.52 |
| 5 | 6.078 | 16.24 |
| 6 | 6.630 | 27.68 |
| 7 | 6.948 | 36.86 |
| 8 | 7.133 | 44.03 |
| 10 | 7.370 | 57.09 |
| 12 | 7.536 | 71.03 |
| 14 | 7.684 | 88.38 |
| 16 | 7.803 | 106.80 |
| 18 | 7.887 | 123.55 |
| 20 | 7.946 | 138.31 |
| 22 | 7.987 | 150.67 |
| 24 | 8.012 | 159.78 |
| 26 | 8.030 | 167.41 |
| 28 | 8.042 | 173.58 |
| 30 | 8.049 | 177.44 |
| all | 8.055 | 185.11 |

A complete set of bands would give about the cell's 328 electrons, so 143 are missing, all in transitions above 23.28 eV. One electron's strength at the energy ΔE adds (4π e² ħ²/mV)/ΔE² = 1.44 eV²/ΔE² to the static permittivity. So the permittivity here is too low, by at most 143 × 1.44/23.28² = 0.38, and by less as far as those transitions lie higher.

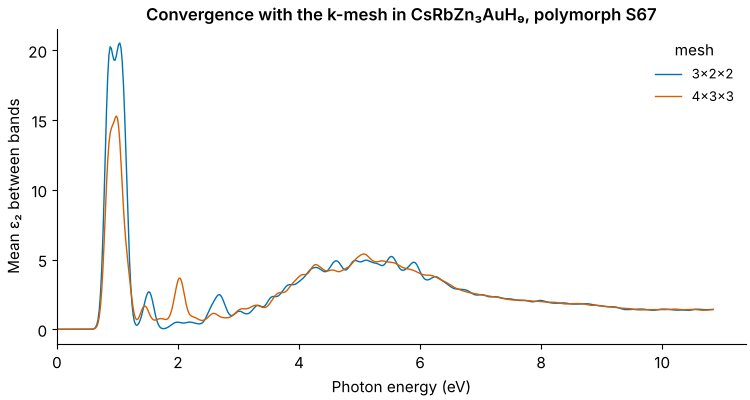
The mean ε₂ of transitions between bands on each k-mesh, as calculated, with no shift and no further smoothing.

#### The gap

The band edges were sought on the finer mesh and in a further run at the held density, at Γ and at the band edges' own points. These are VASP's levels in eV round the gap, where the edges and the least direct gap lie.

```
 k-point     2 :      -0.3333    0.3333    0.3333
  band No.  band energies     occupation
    163       0.7677      2.00000
    164       2.1886      2.00000
    165       3.0413      0.00000
    166       3.5450      0.00000
 k-point     3 :       0.0000    0.0000    0.0000
  band No.  band energies     occupation
    163       0.8187      2.00000
    164       2.1618      2.00000
    165       3.0117      0.00000
    166       3.5447      0.00000
```

So r²SCAN+rVV10 has the valence top at (-0.333, 0.333, 0.333) and the conduction bottom at Γ, and its gap is 3.0117 − 2.1886 = 0.823 eV. The least direct gap is 0.850 eV, at Γ.

A semilocal functional tends to make gaps too narrow, so the levels were calculated again in the hybrid HSE06. A gap needs fewer k-points than a spectrum does. It was run at 500 eV on a 2×2×2 mesh, with the band edges' own points added at no weight where the mesh lacks them. r²SCAN was run first with the same settings and no rVV10, to give the starting orbitals and a gap to compare with.

```
 k-point     8 :       0.5000    0.5000    0.5000
  band No.  band energies     occupation
    163       0.7759      2.00000
    164       2.2466      2.00000
    165       3.0967      0.00000
    166       3.5494      0.00000
 k-point     1 :       0.0000    0.0000    0.0000
  band No.  band energies     occupation
    163       0.8528      2.00000
    164       2.2062      2.00000
    165       3.0615      0.00000
    166       3.5968      0.00000
```

Its gap is 3.0615 − 2.2466 = 0.815 eV, and its least direct gap among these few points 0.850 eV. The hybrid then took these settings and cycles.

```
ENCUT = 500
NBANDS = 200
GGA = PE
LHFCALC = True
HFSCREEN = 0.20787
PRECFOCK = Fast
```

```
       N       E                     dE             d eps       ncg     rms          rms(c)
DAV:   1    -0.189563424515E+03   -0.18956E+03   -0.45789E+00  5980   0.439E+01    0.215E+01
DAV:   2    -0.189756952396E+03   -0.19353E+00   -0.20964E+00  5940   0.752E+00    0.223E+01
DAV:   3    -0.189745832367E+03    0.11120E-01   -0.12790E-01  5960   0.441E+00    0.185E+01
DAV:   4    -0.189745242063E+03    0.59030E-03   -0.36247E-02  6460   0.191E+00    0.142E+01
DAV:   5    -0.189745485907E+03   -0.24384E-03   -0.46144E-03  4440   0.519E-01    0.108E+01
DAV:   6    -0.189745426988E+03    0.58919E-04   -0.18909E-03  3520   0.225E-01    0.821E+00
DAV:   7    -0.189745363727E+03    0.63261E-04   -0.49340E-04  2460   0.150E-01
   1 F= -.18974536E+03 E0= -.18974536E+03  d E =-.809524E-45
```

These are its levels at every point that was run.

```
 k-point     1 :       0.0000    0.0000    0.0000
  band No.  band energies     occupation
    163       0.6236      2.00000
    164       2.0918      2.00000
    165       3.2007      0.00000
    166       3.7435      0.00000
 k-point     2 :       0.5000    0.0000    0.0000
  band No.  band energies     occupation
    163       0.5443      2.00000
    164       1.9517      2.00000
    165       3.3958      0.00000
    166       3.5834      0.00000
 k-point     3 :       0.0000    0.5000    0.0000
  band No.  band energies     occupation
    163       1.2569      2.00000
    164       1.3271      2.00000
    165       3.6222      0.00000
    166       3.6706      0.00000
 k-point     4 :       0.5000    0.5000    0.0000
  band No.  band energies     occupation
    163       1.2492      2.00000
    164       1.2504      2.00000
    165       3.6628      0.00000
    166       3.7205      0.00000
 k-point     5 :       0.0000    0.0000    0.5000
  band No.  band energies     occupation
    163       1.2068      2.00000
    164       1.2369      2.00000
    165       3.8611      0.00000
    166       3.8711      0.00000
 k-point     6 :       0.5000    0.0000    0.5000
  band No.  band energies     occupation
    163       1.2681      2.00000
    164       1.3873      2.00000
    165       3.7954      0.00000
    166       3.8430      0.00000
 k-point     7 :       0.0000    0.5000    0.5000
  band No.  band energies     occupation
    163       0.5324      2.00000
    164       2.0294      2.00000
    165       3.3532      0.00000
    166       3.4604      0.00000
 k-point     8 :       0.5000    0.5000    0.5000
  band No.  band energies     occupation
    163       0.5390      2.00000
    164       2.1353      2.00000
    165       3.2364      0.00000
    166       3.7022      0.00000
 k-point     9 :      -0.3333    0.3333    0.3333
  band No.  band energies     occupation
    163       0.5677      2.00000
    164       2.1201      2.00000
    165       3.2328      0.00000
    166       3.7657      0.00000
```

The valence top lies at (0.5, 0.5, 0.5) and the conduction bottom at Γ, so the gap is 3.2007 − 2.1353 = 1.065 eV. Among these points the least direct gap is 1.101 eV, at (0.5, 0.5, 0.5). At the same settings the hybrid thus changes the gap by +0.250 eV. Those settings, with no rVV10, a lower cutoff and fewer points, take the gap from r²SCAN+rVV10's 0.823 to 0.815 eV, which no error bar here covers. Against the gap of the spectrum's own bands, HSE06's lies 1.0654 − 0.8231 = 0.2423 eV higher. Moving all their empty levels up by that puts their least direct gap at 0.850 + 0.242 = 1.09 eV.

Heavy atoms' orbitals make up part of the band edges, so r²SCAN was also run with spinors and spin–orbit coupling, self-consistently on a 2×2×2 mesh with the band edges' own points added. These are the edges without the coupling, and then with it, where each level holds one electron.

```
 k-point     8 :       0.5000    0.5000    0.5000
  band No.  band energies     occupation
    163       0.5661      2.00000
    164       2.0370      2.00000
    165       2.8869      0.00000
    166       3.3395      0.00000
 k-point     1 :       0.0000    0.0000    0.0000
  band No.  band energies     occupation
    163       0.6432      2.00000
    164       1.9964      2.00000
    165       2.8516      0.00000
    166       3.3872      0.00000
```

```
 k-point     8 :       0.5000    0.5000    0.5000
  band No.  band energies     occupation
    325       0.5722      1.00000
    326       0.5722      1.00000
    327       2.0277      1.00000
    328       2.0277      1.00000
    329       2.8823      0.00000
    330       2.8823      0.00000
    331       3.3318      0.00000
    332       3.3318      0.00000
 k-point     1 :       0.0000    0.0000    0.0000
  band No.  band energies     occupation
    325       0.6490      1.00000
    326       0.6490      1.00000
    327       1.9850      1.00000
    328       1.9850      1.00000
    329       2.8409      0.00000
    330       2.8409      0.00000
    331       3.3924      0.00000
    332       3.3924      0.00000
```

The gap goes from 2.8516 − 2.0370 = 0.815 eV to 2.8409 − 2.0277 = 0.813 eV, a change of -0.001 eV. Added to HSE06's gap, that gives 1.06 eV. The spectrum below leaves the coupling out.

#### Which transitions are allowed

A transition's oscillator strength along an axis is f = ΔE |r|² / (ħ²/2m), with r the dipole between its two states, read from VASP's file WAVEDER. It is added up over degenerate levels, for one spin. ħ²/2m is 3.810 eV Å². Here and below, physical constants are CODATA's. V1 is the highest filled band and C1 the lowest empty one. Here a transition counts as allowed if f reaches 0.05 along some axis, as forbidden if it stays under 0.001, and as weak in between. These are the lowest at the points of the further run, among those from at most the 11 highest filled bands to at most the 7 lowest empty ones, with r²SCAN+rVV10's own energies.

At (-0.125, 0.167, 0.167):

| ΔE (eV) | From | To | r² along x, y, z (Å²) | f along x | f along y | f along z | Kind |
| --- | --- | --- | --- | --- | --- | --- | --- |
| 0.856 | V1 (Zn p 38%, Au p 33% and Zn s 11%) | C1 (Au d 29%, Zn p 27% and Zn s 15%) | 0.0003, 28.8403, 19.3845 | 0.0001 | 6.4789 | 4.3547 | allowed |
| 1.464 | V1 (Zn p 38%, Au p 33% and Zn s 11%) | C2 (Au p 23%, Zn p 16%, H s 11% and Zn d 11%) | 0.0295, 2.1496, 1.6469 | 0.0114 | 0.8262 | 0.6330 | allowed |
| 1.516 | V1 (Zn p 38%, Au p 33% and Zn s 11%) | C3 (Au p 25%, Zn p 16%, H s 12% and Zn d 11%) | 0.0098, 0.2378, 0.2885 | 0.0039 | 0.0946 | 0.1148 | allowed |
| 1.908 | V1 (Zn p 38%, Au p 33% and Zn s 11%) | C4 (Zn p 27% and Au p 13%) | 0.0011, 0.1236, 0.0292 | 0.0006 | 0.0619 | 0.0146 | allowed |
| 2.212 | V2 (Zn p 34%, H s 22% and Au p 17%) | C1 (Au d 29%, Zn p 27% and Zn s 15%) | 0.0048, 0.0001, 0.0101 | 0.0028 | 0.0001 | 0.0059 | weak |
| 2.227 | V1 (Zn p 38%, Au p 33% and Zn s 11%) | C5 (Zn s 15%, Au p 14%, Zn p 13% and Cs d 12%) | 0.4634, 0.0715, 0.1602 | 0.2708 | 0.0418 | 0.0936 | allowed |
| 2.446 | V1 (Zn p 38%, Au p 33% and Zn s 11%) | C6 (Zn s 15%, Au p 12%, H s 11%, Zn d 11% and Rb s 11%) | 0.0091, 0.0678, 0.0069 | 0.0059 | 0.0435 | 0.0044 | weak |
| 2.479 | V3 (Zn p 26%, H s 25%, Zn d 13%, Au p 13% and Au d 12%) | C1 (Au d 29%, Zn p 27% and Zn s 15%) | 0.1349, 0.0001, 0.1059 | 0.0878 | 0.0001 | 0.0689 | allowed |
| 2.499 | V1 (Zn p 38%, Au p 33% and Zn s 11%) | C7 (Zn p 21%, Zn s 15%, Au d 11% and H s 10%) | 0.0049, 0.0085, 0.0242 | 0.0032 | 0.0056 | 0.0159 | weak |
| 2.540 | V4 (H s 27%, Zn p 25%, Au d 15%, Zn d 13% and Au p 12%) | C1 (Au d 29%, Zn p 27% and Zn s 15%) | 0.3223, 0.0041, 0.3046 | 0.2149 | 0.0028 | 0.2031 | allowed |
| 2.820 | V2 (Zn p 34%, H s 22% and Au p 17%) | C2 (Au p 23%, Zn p 16%, H s 11% and Zn d 11%) | 0.0202, 0.0040, 0.0005 | 0.0150 | 0.0029 | 0.0004 | weak |
| 2.863 | V5 (H s 28%, Zn p 26%, Au d 16% and Zn d 11%) | C1 (Au d 29%, Zn p 27% and Zn s 15%) | 0.0001, 0.0063, 0.0170 | 0.0001 | 0.0048 | 0.0128 | weak |

At (-0.333, 0.333, 0.333):

| ΔE (eV) | From | To | r² along x, y, z (Å²) | f along x | f along y | f along z | Kind |
| --- | --- | --- | --- | --- | --- | --- | --- |
| 0.853 | V1 (Zn p 38%, Au p 33% and Zn s 11%) | C1 (Au d 30%, Zn p 28% and Zn s 14%) | 0.0226, 25.3440, 21.5096 | 0.0051 | 5.6722 | 4.8140 | allowed |
| 1.356 | V1 (Zn p 38%, Au p 33% and Zn s 11%) | C2 (Au p 27%, H s 15%, Zn p 13% and Zn d 12%) | 0.0126, 0.0494, 0.0113 | 0.0045 | 0.0176 | 0.0040 | weak |
| 1.557 | V1 (Zn p 38%, Au p 33% and Zn s 11%) | C3 (Au p 22%, Zn p 20%, H s 10% and Zn d 10%) | 0.0248, 1.0485, 0.5027 | 0.0101 | 0.4286 | 0.2055 | allowed |
| 1.909 | V1 (Zn p 38%, Au p 33% and Zn s 11%) | C4 (Zn p 24% and Au p 11%) | 0.0346, 0.0621, 0.0133 | 0.0174 | 0.0311 | 0.0067 | weak |
| 2.062 | V1 (Zn p 38%, Au p 33% and Zn s 11%) | C5 (Au p 19% and Zn p 17%) | 0.0229, 0.9467, 0.2326 | 0.0124 | 0.5125 | 0.1259 | allowed |
| 2.274 | V2 (Zn p 34%, H s 21%, Au p 17% and Zn s 11%) | C1 (Au d 30%, Zn p 28% and Zn s 14%) | 0.0008, 0.0022, 0.0071 | 0.0004 | 0.0013 | 0.0043 | weak |
| 2.456 | V3 (Zn p 27%, H s 25%, Zn d 14% and Au p 14%) | C1 (Au d 30%, Zn p 28% and Zn s 14%) | 0.0011, 0.0031, 0.0012 | 0.0007 | 0.0020 | 0.0008 | weak |
| 2.486 | V1 (Zn p 38%, Au p 33% and Zn s 11%) | C6 (Zn p 19%, Zn s 15% and H s 12%) | 0.0047, 0.0254, 0.0020 | 0.0031 | 0.0166 | 0.0013 | weak |
| 2.534 | V4 (H s 27%, Zn p 24%, Au d 18%, Zn d 12% and Au p 12%) | C1 (Au d 30%, Zn p 28% and Zn s 14%) | 0.4440, 0.0020, 0.4098 | 0.2953 | 0.0013 | 0.2725 | allowed |
| 2.585 | V1 (Zn p 38%, Au p 33% and Zn s 11%) | C7 (Zn p 16% and Cs d 15%) | 0.0449, 0.0001, 0.0814 | 0.0304 | 0.0001 | 0.0552 | allowed |
| 2.777 | V2 (Zn p 34%, H s 21%, Au p 17% and Zn s 11%) | C2 (Au p 27%, H s 15%, Zn p 13% and Zn d 12%) | 0.0003, 0.0198, 0.0573 | 0.0002 | 0.0144 | 0.0418 | weak |
| 2.927 | V5 (H s 27%, Zn p 26%, Au d 16%, Au p 11% and Zn d 10%) | C1 (Au d 30%, Zn p 28% and Zn s 14%) | 0.0036, 0.0003, 0.0182 | 0.0027 | 0.0003 | 0.0140 | weak |

At Γ:

| ΔE (eV) | From | To | r² along x, y, z (Å²) | f along x | f along y | f along z | Kind |
| --- | --- | --- | --- | --- | --- | --- | --- |
| 0.850 | V1 (Zn p 38%, Au p 33% and Zn s 11%) | C1 (Au d 29%, Zn p 27% and Zn s 15%) | 0.0189, 31.0608, 17.9439 | 0.0042 | 6.9288 | 4.0028 | allowed |
| 1.383 | V1 (Zn p 38%, Au p 33% and Zn s 11%) | C2 (Au p 23%, Zn p 13%, H s 11% and Zn d 11%) | 0.1707, 2.8696, 3.0087 | 0.0619 | 1.0416 | 1.0921 | allowed |
| 1.598 | V1 (Zn p 38%, Au p 33% and Zn s 11%) | C3 (Au p 25%, Zn p 17%, H s 12% and Zn d 10%) | 0.0000, 0.0001, 0.0002 | 0.0000 | 0.0000 | 0.0001 | forbidden |
| 1.869 | V1 (Zn p 38%, Au p 33% and Zn s 11%) | C4 (Zn p 28% and Au p 15%) | 0.0000, 0.0000, 0.0001 | 0.0000 | 0.0000 | 0.0000 | forbidden |
| 2.193 | V2 (Zn p 35%, H s 21%, Au p 18% and Zn s 10%) | C1 (Au d 29%, Zn p 27% and Zn s 15%) | 0.0000, 0.0000, 0.0000 | 0.0000 | 0.0000 | 0.0000 | forbidden |
| 2.281 | V1 (Zn p 38%, Au p 33% and Zn s 11%) | C5 (Zn s 25%, Cs d 13% and Zn p 11%) | 0.9191, 0.0032, 0.7500 | 0.5504 | 0.0019 | 0.4491 | allowed |
| 2.385 | V1 (Zn p 38%, Au p 33% and Zn s 11%) | C6 (Zn s 20%, Rb s 12%, Au p 12% and Zn d 10%) | 0.0005, 0.0000, 0.0004 | 0.0003 | 0.0000 | 0.0003 | forbidden |
| 2.458 | V3 (H s 26%, Zn p 26%, Zn d 13%, Au p 13% and Au d 13%) | C1 (Au d 29%, Zn p 27% and Zn s 15%) | 0.1530, 0.0022, 0.1372 | 0.0987 | 0.0014 | 0.0885 | allowed |
| 2.528 | V1 (Zn p 38%, Au p 33% and Zn s 11%) | C7 (Zn p 25%, Au d 13% and H s 10%) | 0.0016, 0.0001, 0.0084 | 0.0011 | 0.0001 | 0.0056 | weak |
| 2.542 | V4 (H s 27%, Zn p 24%, Au d 15%, Zn d 13% and Au p 12%) | C1 (Au d 29%, Zn p 27% and Zn s 15%) | 0.2986, 0.0076, 0.2726 | 0.1993 | 0.0050 | 0.1819 | allowed |
| 2.726 | V2 (Zn p 35%, H s 21%, Au p 18% and Zn s 10%) | C2 (Au p 23%, Zn p 13%, H s 11% and Zn d 11%) | 0.0000, 0.0000, 0.0000 | 0.0000 | 0.0000 | 0.0000 | forbidden |
| 2.830 | V5 (H s 29%, Zn p 27%, Au d 15% and Zn d 11%) | C1 (Au d 29%, Zn p 27% and Zn s 15%) | 0.0000, 0.0000, 0.0000 | 0.0000 | 0.0000 | 0.0000 | forbidden |

The lowest transition, at Γ, goes from Zn p 38%, Au p 33% and Zn s 11% to Au d 29%, Zn p 27% and Zn s 15%. It is allowed, with f = 6.929 along y.

#### The spectrum

These are rows of VASP's imaginary part, every 0.1 eV and then every 0.5, on the 4×3×3 mesh, from just under the gap, before any shift.

```
  frequency dependent IMAGINARY DIELECTRIC FUNCTION (independent particle, no local field effects) density-density
     E(ev)      X         Y         Z
    0.600000    0.000022    0.022161    0.016374
    0.700000    0.001730    1.470242    1.103679
    0.800000    0.019565   13.856722   10.510348
    0.900000    0.059226   25.505853   18.442482
    1.000000    0.135283   27.585761   17.905297
    1.100000    0.102552   15.641088    9.570412
    1.200000    0.047491    7.302394    3.949317
    1.300000    0.010282    1.531316    0.975387
    1.400000    0.022334    2.071542    1.972930
    1.500000    0.069204    2.190003    1.925905
    1.600000    0.165138    1.040760    0.756311
    1.700000    0.167052    1.082534    1.095931
    1.800000    0.142176    0.965177    1.014387
    1.900000    0.185048    2.543900    1.525529
    2.000000    0.186356    6.513265    3.573945
    2.100000    0.146399    5.098453    2.718159
    2.200000    0.302218    1.823868    1.059999
    2.300000    0.334342    1.243545    0.833537
    2.400000    0.285425    1.041735    0.580651
    2.500000    0.683280    1.093510    0.922150
    2.600000    1.100064    1.012663    1.293031
    2.700000    0.904336    0.734102    1.044496
    2.800000    0.695314    0.781682    0.982007
    2.900000    0.832877    1.028026    1.087193
    3.000000    1.351889    1.272198    1.414158
    3.100000    1.438144    1.410365    1.553201
    3.200000    1.595468    1.540079    1.614871
    3.300000    1.844547    1.817308    1.517296
    3.400000    1.645775    1.738318    1.324409
    3.500000    1.649345    1.921856    1.684560
    3.600000    2.064507    2.797003    2.259463
    3.700000    2.155659    3.137648    2.534619
    3.800000    2.709853    2.910985    2.726781
    3.900000    3.515297    3.336543    3.172896
    4.000000    4.702253    3.355600    3.249531
    4.100000    5.156260    3.435952    3.151129
    4.200000    5.864945    3.379673    3.650274
    4.300000    6.475919    3.484763    3.916015
    4.400000    6.053559    3.110766    3.709873
    4.500000    5.537250    3.001198    4.061310
    4.600000    5.466749    3.097086    4.063326
    4.700000    5.420524    3.195153    3.864447
    4.800000    5.558450    3.753144    3.972804
    4.900000    5.542478    4.855774    4.222493
    5.000000    5.759359    5.571205    4.525743
    5.100000    6.126231    5.390100    4.519088
    5.200000    5.773004    4.492112    4.604596
    5.300000    5.273220    4.241639    5.023810
    5.400000    5.200114    4.336638    5.087545
    5.500000    5.502635    3.945421    5.076230
    5.600000    5.644879    3.812146    4.722423
    5.700000    5.063650    4.158118    4.134493
    5.800000    4.924731    4.201928    3.833894
    5.900000    4.952241    3.907693    3.735614
    6.000000    4.650833    3.670818    3.668567
    6.100000    4.464364    3.601564    3.623161
    6.200000    4.266610    3.778083    3.501418
    6.300000    3.930452    3.654015    3.317959
    6.400000    3.719804    3.383696    3.160467
    6.500000    3.481781    3.036062    3.016552
    6.600000    3.308528    2.646174    2.854749
    6.700000    3.211070    2.396192    2.705748
    6.800000    3.087814    2.256151    2.562591
    6.900000    2.784164    2.303028    2.588259
    7.000000    2.540431    2.318764    2.534313
    7.100000    2.448674    2.181965    2.569419
    7.200000    2.263572    2.225621    2.536395
    7.300000    2.217092    2.176643    2.443117
    7.400000    2.147201    2.091020    2.276006
    7.500000    2.079641    2.066455    2.197340
    7.600000    2.052031    1.909993    2.342117
    7.700000    2.060773    1.857583    2.330280
    7.800000    2.102470    1.831154    2.192647
    7.900000    2.117671    1.855478    2.073696
    8.000000    2.045049    1.880307    2.002550
    8.100000    1.999174    1.837284    2.000355
    8.200000    2.065917    1.768327    1.977160
    8.300000    2.044599    1.735087    1.855552
    8.400000    1.956666    1.673200    1.826922
    8.500000    1.988388    1.637098    1.893848
    8.600000    2.094217    1.596429    1.823660
    8.700000    2.140418    1.572422    1.726353
    8.800000    1.995009    1.535488    1.648726
    8.900000    1.873495    1.618281    1.652092
    9.000000    1.813613    1.576900    1.643603
    9.100000    1.744380    1.509797    1.606683
    9.200000    1.723842    1.460301    1.547513
    9.300000    1.662869    1.359462    1.544272
    9.400000    1.588830    1.297343    1.607722
    9.500000    1.496473    1.326832    1.541260
    9.600000    1.432040    1.322043    1.425628
    9.700000    1.413105    1.325189    1.435808
    9.800000    1.367411    1.346098    1.483401
    9.900000    1.379571    1.340030    1.485539
   10.000000    1.389639    1.356167    1.484465
   10.100000    1.386079    1.362521    1.510490
   10.200000    1.418415    1.385498    1.533433
   10.300000    1.357351    1.360202    1.505275
   10.400000    1.326871    1.340603    1.555905
   10.500000    1.383391    1.358035    1.527299
   10.600000    1.396638    1.337769    1.440772
   10.700000    1.342510    1.336007    1.413523
   10.800000    1.364127    1.375176    1.453276
   11.000000    1.423279    1.488933    1.540269
   11.500000    1.382948    1.498892    1.485540
   12.000000    1.323623    1.515019    1.387490
   12.500000    1.434208    1.605274    1.551721
   13.000000    1.416572    1.668022    1.486717
   13.500000    1.470510    1.774354    1.536008
   14.000000    1.421453    1.496103    1.451284
   14.500000    1.391603    1.390144    1.415409
   15.000000    1.462880    1.426423    1.367245
   15.500000    1.356885    1.340313    1.306913
   16.000000    1.356952    1.306062    1.263535
   16.500000    1.252512    1.180685    1.154632
   17.000000    1.079339    1.101922    1.125861
   17.500000    0.995064    1.064783    1.054643
   18.000000    0.916786    0.946572    0.945849
   18.500000    0.946529    0.909210    0.925067
   19.000000    0.851039    0.887240    0.907099
   19.500000    0.867636    0.880445    0.894982
   20.000000    0.761782    0.786279    0.781656
   20.500000    0.772450    0.747886    0.743760
   21.000000    0.656382    0.659403    0.637249
   21.500000    0.589924    0.613898    0.570807
   22.000000    0.571413    0.517112    0.542110
   22.500000    0.490003    0.480560    0.523718
   23.000000    0.442880    0.435224    0.462814
```

Every transition under 30 eV was moved up by the 0.242 eV that brings the gap to HSE06's, with its dipole kept, and ε₁ was found again. That takes the mean static permittivity from 8.06 to 7.18, with principal values from 3.82 to 13.27.

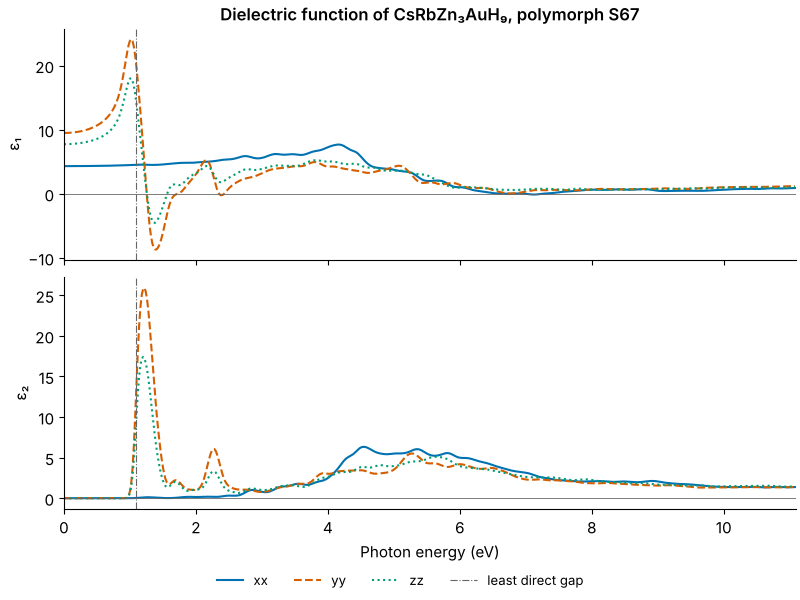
The real (top) and imaginary (bottom) diagonal parts of the dielectric tensor from independent transitions in r²SCAN+rVV10, moved up by 0.24 eV to HSE06's gap, smoothed by 0.05 eV.

The table gives the tensor that results, in the axes above, each value as a mean over 0.02 eV. The complex index is n + ik = √ε, the absorption coefficient is α = 4πk/λ, and the reflectance face on is |(√ε − 1)/(√ε + 1)|². In the table n, k and α are those of the mean of the tensor's diagonal, and R is the mean over its three principal polarisations.

| Energy (eV) | ε₁ xx | ε₁ yy | ε₁ zz | ε₁ xy | ε₁ xz | ε₁ yz | ε₂ xx | ε₂ yy | ε₂ zz | ε₂ xy | ε₂ xz | ε₂ yz | n | k | α (1/µm) | R (%) |
| --- | --- | --- | --- | --- | --- | --- | --- | --- | --- | --- | --- | --- | --- | --- | --- | --- |
| 0.0 | 4.32 | 9.49 | 7.74 | 0.33 | 0.07 | -4.57 | 0.00 | 0.00 | 0.00 | 0.00 | 0.00 | 0.00 | 2.680 | 0.000 | 0.00 | 18.5 |
| 0.1 | 4.32 | 9.52 | 7.77 | 0.33 | 0.07 | -4.60 | 0.00 | 0.00 | 0.00 | 0.00 | 0.00 | 0.00 | 2.685 | 0.000 | 0.00 | 18.6 |
| 0.2 | 4.33 | 9.64 | 7.85 | 0.34 | 0.07 | -4.69 | 0.00 | 0.00 | 0.00 | 0.00 | 0.00 | 0.00 | 2.697 | 0.000 | 0.00 | 18.7 |
| 0.3 | 4.33 | 9.85 | 8.00 | 0.35 | 0.06 | -4.86 | 0.00 | 0.00 | 0.00 | 0.00 | 0.00 | 0.00 | 2.719 | 0.000 | 0.00 | 18.9 |
| 0.4 | 4.34 | 10.17 | 8.22 | 0.36 | 0.05 | -5.12 | 0.00 | 0.00 | 0.00 | 0.00 | 0.00 | 0.00 | 2.753 | 0.000 | 0.00 | 19.1 |
| 0.5 | 4.36 | 10.63 | 8.55 | 0.38 | 0.04 | -5.50 | 0.00 | 0.00 | 0.00 | 0.00 | 0.00 | 0.00 | 2.801 | 0.000 | 0.00 | 19.5 |
| 0.6 | 4.37 | 11.32 | 9.03 | 0.41 | 0.02 | -6.06 | 0.00 | 0.00 | 0.00 | 0.00 | 0.00 | 0.00 | 2.871 | 0.000 | 0.00 | 20.0 |
| 0.7 | 4.39 | 12.37 | 9.78 | 0.45 | -0.02 | -6.93 | 0.00 | 0.00 | 0.00 | 0.00 | 0.00 | 0.00 | 2.974 | 0.000 | 0.00 | 20.7 |
| 0.8 | 4.42 | 14.13 | 11.04 | 0.53 | -0.07 | -8.40 | 0.00 | 0.00 | 0.00 | 0.00 | 0.00 | 0.00 | 3.141 | 0.000 | 0.00 | 21.7 |
| 0.9 | 4.45 | 17.97 | 13.83 | 0.66 | -0.19 | -11.64 | 0.00 | 0.00 | 0.00 | 0.00 | 0.00 | 0.00 | 3.476 | 0.000 | 0.00 | 23.5 |
| 1.0 | 4.49 | 25.54 | 19.32 | 0.93 | -0.42 | -18.05 | 0.00 | 0.00 | 0.00 | 0.00 | 0.00 | 0.00 | 4.056 | 0.000 | 0.00 | 25.8 |
| 1.1 | 4.54 | 20.52 | 14.54 | 1.05 | -0.46 | -13.09 | 0.04 | 22.56 | 16.94 | 0.62 | -0.57 | -19.49 | 3.991 | 1.652 | 18.41 | 28.2 |
| 1.2 | 4.57 | 8.16 | 5.08 | 0.86 | -0.27 | -2.27 | 0.11 | 27.03 | 18.09 | 1.34 | -1.12 | -22.05 | 3.327 | 2.266 | 27.56 | 29.3 |
| 1.3 | 4.51 | -7.04 | -4.10 | -0.28 | 0.68 | 9.60 | 0.13 | 22.14 | 13.96 | 1.50 | -1.21 | -17.55 | 2.243 | 2.692 | 35.47 | 31.7 |
| 1.4 | 4.52 | -9.10 | -4.63 | -0.67 | 0.97 | 10.79 | 0.07 | 10.41 | 5.85 | 0.80 | -0.60 | -7.79 | 1.261 | 2.158 | 30.63 | 33.4 |
| 1.5 | 4.58 | -6.49 | -2.12 | -0.62 | 0.90 | 8.24 | 0.02 | 3.08 | 1.68 | 0.24 | -0.18 | -2.27 | 0.608 | 1.309 | 19.90 | 36.3 |
| 1.6 | 4.68 | -1.11 | 1.33 | -0.27 | 0.63 | 4.01 | 0.01 | 1.37 | 1.27 | 0.08 | -0.07 | -1.30 | 1.321 | 0.334 | 5.41 | 30.4 |
| 1.7 | 4.78 | -0.02 | 1.41 | -0.24 | 0.62 | 3.58 | 0.05 | 2.57 | 2.36 | 0.15 | -0.15 | -2.44 | 1.533 | 0.541 | 9.32 | 24.9 |
| 1.8 | 4.85 | 0.39 | 1.44 | -0.25 | 0.65 | 3.50 | 0.13 | 1.37 | 1.07 | -0.08 | -0.01 | -1.11 | 1.519 | 0.283 | 5.16 | 27.3 |
| 1.9 | 4.83 | 1.86 | 2.74 | 0.07 | 0.51 | 2.14 | 0.18 | 1.06 | 0.87 | -0.21 | 0.06 | -0.67 | 1.783 | 0.197 | 3.80 | 14.6 |
| 2.0 | 4.88 | 2.93 | 3.13 | 0.34 | 0.39 | 1.26 | 0.13 | 0.95 | 1.13 | -0.01 | -0.02 | -0.75 | 1.919 | 0.192 | 3.89 | 11.8 |
| 2.1 | 4.98 | 4.86 | 4.00 | 0.39 | 0.34 | -0.04 | 0.17 | 1.49 | 1.06 | 0.25 | -0.16 | -1.14 | 2.158 | 0.210 | 4.48 | 14.4 |
| 2.2 | 5.03 | 5.59 | 4.60 | 0.26 | 0.46 | -0.55 | 0.19 | 5.03 | 2.81 | 0.57 | -0.40 | -3.69 | 2.324 | 0.576 | 12.84 | 19.6 |
| 2.3 | 5.12 | 0.91 | 2.24 | -0.19 | 0.86 | 2.93 | 0.15 | 6.63 | 3.58 | 0.55 | -0.39 | -4.82 | 1.894 | 0.912 | 21.26 | 24.7 |
| 2.4 | 5.33 | -0.56 | 1.68 | -0.20 | 0.97 | 4.08 | 0.22 | 2.63 | 1.44 | 0.24 | -0.07 | -1.80 | 1.538 | 0.465 | 11.30 | 28.3 |
| 2.5 | 5.36 | 0.96 | 2.57 | -0.09 | 0.88 | 2.92 | 0.35 | 1.39 | 0.91 | 0.23 | 0.04 | -0.75 | 1.740 | 0.253 | 6.42 | 23.3 |
| 2.6 | 5.49 | 1.70 | 3.01 | -0.14 | 0.94 | 2.28 | 0.28 | 1.10 | 0.64 | 0.28 | 0.00 | -0.55 | 1.853 | 0.182 | 4.79 | 16.6 |
| 2.7 | 5.87 | 2.25 | 3.71 | -0.23 | 1.21 | 1.89 | 0.44 | 1.04 | 0.68 | 0.19 | 0.18 | -0.56 | 1.994 | 0.181 | 4.95 | 13.7 |
| 2.8 | 5.88 | 2.52 | 3.90 | -0.24 | 1.13 | 1.72 | 0.99 | 1.08 | 1.21 | 0.04 | 0.70 | -0.63 | 2.042 | 0.268 | 7.61 | 13.7 |
| 2.9 | 5.50 | 2.72 | 3.65 | -0.05 | 0.63 | 1.70 | 1.01 | 0.85 | 1.17 | -0.09 | 0.76 | -0.57 | 2.005 | 0.252 | 7.41 | 12.7 |
| 3.0 | 5.57 | 3.22 | 3.89 | 0.12 | 0.50 | 1.57 | 0.77 | 0.74 | 0.98 | 0.03 | 0.54 | -0.45 | 2.065 | 0.201 | 6.10 | 12.7 |
| 3.1 | 5.95 | 3.68 | 4.19 | 0.11 | 0.58 | 1.38 | 0.71 | 0.88 | 1.01 | 0.20 | 0.38 | -0.39 | 2.156 | 0.202 | 6.34 | 13.8 |
| 3.2 | 6.29 | 3.94 | 4.45 | 0.01 | 0.74 | 1.22 | 1.15 | 1.18 | 1.29 | 0.23 | 0.49 | -0.49 | 2.228 | 0.271 | 8.78 | 15.2 |
| 3.3 | 6.08 | 4.00 | 4.39 | -0.06 | 0.69 | 1.29 | 1.47 | 1.39 | 1.53 | 0.21 | 0.59 | -0.62 | 2.220 | 0.330 | 11.04 | 15.6 |
| 3.4 | 6.16 | 4.16 | 4.37 | 0.01 | 0.63 | 1.39 | 1.46 | 1.44 | 1.58 | 0.10 | 0.72 | -0.53 | 2.238 | 0.334 | 11.51 | 15.8 |
| 3.5 | 6.19 | 4.31 | 4.32 | 0.10 | 0.45 | 1.40 | 1.78 | 1.72 | 1.60 | 0.33 | 0.68 | -0.44 | 2.255 | 0.377 | 13.37 | 16.3 |
| 3.6 | 6.00 | 4.26 | 4.46 | -0.19 | 0.49 | 1.36 | 1.76 | 1.80 | 1.36 | 0.41 | 0.54 | -0.30 | 2.246 | 0.365 | 13.33 | 16.0 |
| 3.7 | 6.31 | 4.62 | 5.02 | -0.35 | 0.65 | 1.31 | 1.57 | 1.74 | 1.46 | 0.16 | 0.55 | -0.30 | 2.331 | 0.341 | 12.80 | 16.9 |
| 3.8 | 6.69 | 5.08 | 5.29 | -0.19 | 0.70 | 1.38 | 1.93 | 2.39 | 2.03 | -0.05 | 0.78 | -0.14 | 2.424 | 0.436 | 16.80 | 18.5 |
| 3.9 | 6.80 | 4.62 | 5.13 | -0.01 | 0.51 | 1.18 | 2.11 | 3.18 | 2.50 | 0.04 | 0.79 | 0.09 | 2.409 | 0.539 | 21.30 | 19.2 |
| 4.0 | 7.30 | 4.16 | 5.02 | -0.13 | 0.68 | 0.75 | 2.43 | 2.94 | 2.60 | 0.19 | 0.65 | 0.01 | 2.407 | 0.551 | 22.35 | 19.2 |
| 4.1 | 7.61 | 4.34 | 5.06 | -0.25 | 0.96 | 0.78 | 3.14 | 3.18 | 2.98 | -0.08 | 0.88 | -0.65 | 2.462 | 0.629 | 26.14 | 20.6 |
| 4.2 | 7.78 | 3.97 | 4.75 | 0.04 | 1.04 | 1.54 | 4.15 | 3.35 | 3.25 | -0.19 | 1.40 | -0.51 | 2.456 | 0.730 | 31.06 | 21.5 |
| 4.3 | 7.00 | 3.84 | 4.56 | 0.26 | 0.56 | 1.42 | 5.13 | 3.42 | 3.19 | -0.14 | 1.82 | -0.01 | 2.407 | 0.813 | 35.43 | 21.2 |
| 4.4 | 6.74 | 3.64 | 4.80 | 0.44 | 0.34 | 1.31 | 5.43 | 3.37 | 3.38 | 0.16 | 1.77 | 0.02 | 2.403 | 0.845 | 37.67 | 21.7 |
| 4.5 | 5.84 | 3.50 | 4.44 | 0.38 | 0.05 | 1.32 | 6.41 | 3.49 | 3.94 | 0.45 | 2.07 | 0.11 | 2.356 | 0.979 | 44.64 | 22.7 |
| 4.6 | 4.67 | 3.20 | 4.03 | 0.11 | -0.41 | 1.39 | 6.27 | 3.28 | 3.75 | 0.68 | 1.99 | 0.27 | 2.227 | 0.995 | 46.41 | 22.0 |
| 4.7 | 4.10 | 3.39 | 4.17 | -0.11 | -0.65 | 1.20 | 5.73 | 2.97 | 3.85 | 0.57 | 1.98 | 0.70 | 2.191 | 0.954 | 45.46 | 21.0 |
| 4.8 | 4.00 | 3.66 | 3.76 | -0.12 | -1.14 | 0.62 | 5.50 | 3.07 | 4.16 | 0.62 | 1.85 | 0.58 | 2.180 | 0.974 | 47.39 | 21.6 |
| 4.9 | 3.92 | 3.85 | 3.58 | -0.34 | -1.31 | 0.72 | 5.37 | 3.14 | 3.87 | 0.75 | 1.48 | 0.07 | 2.166 | 0.953 | 47.33 | 21.7 |
| 5.0 | 3.78 | 4.24 | 3.62 | -0.70 | -1.48 | 1.19 | 5.54 | 3.46 | 3.98 | 0.69 | 1.39 | 0.18 | 2.201 | 0.983 | 49.81 | 22.8 |
| 5.1 | 3.53 | 4.49 | 3.64 | -0.99 | -1.77 | 1.19 | 5.50 | 4.31 | 4.06 | 0.30 | 1.03 | 0.73 | 2.227 | 1.037 | 53.63 | 23.7 |
| 5.2 | 3.46 | 3.79 | 3.52 | -0.83 | -1.75 | 0.73 | 5.58 | 5.36 | 4.40 | -0.08 | 0.69 | 0.93 | 2.218 | 1.153 | 60.76 | 24.8 |
| 5.3 | 3.20 | 2.57 | 3.18 | -0.74 | -1.81 | 0.42 | 6.01 | 5.61 | 4.55 | -0.20 | 0.46 | 0.83 | 2.138 | 1.261 | 67.71 | 26.0 |
| 5.4 | 2.34 | 1.63 | 3.04 | -0.55 | -1.87 | 0.26 | 6.05 | 4.89 | 4.51 | -0.41 | 0.18 | 0.59 | 1.999 | 1.288 | 70.51 | 26.0 |
| 5.5 | 1.94 | 1.77 | 2.96 | -0.40 | -1.87 | 0.30 | 5.46 | 4.23 | 4.84 | -0.30 | -0.27 | 0.53 | 1.944 | 1.246 | 69.46 | 25.1 |
| 5.6 | 2.04 | 1.81 | 2.41 | -0.45 | -1.57 | 0.10 | 5.20 | 4.35 | 5.14 | -0.43 | -0.65 | 0.47 | 1.925 | 1.272 | 72.22 | 25.1 |
| 5.7 | 2.11 | 1.42 | 1.88 | -0.24 | -1.24 | 0.21 | 5.29 | 4.15 | 5.07 | -0.65 | -0.81 | 0.13 | 1.867 | 1.296 | 74.85 | 24.9 |
| 5.8 | 1.72 | 1.57 | 1.29 | 0.14 | -0.94 | 0.40 | 5.65 | 3.77 | 4.91 | -0.56 | -0.83 | 0.22 | 1.809 | 1.320 | 77.62 | 25.1 |
| 5.9 | 1.04 | 1.76 | 0.92 | 0.22 | -0.77 | 0.47 | 5.34 | 4.00 | 4.36 | -0.30 | -0.83 | 0.27 | 1.728 | 1.321 | 78.99 | 25.2 |
| 6.0 | 1.06 | 1.41 | 0.96 | 0.28 | -0.57 | 0.46 | 4.92 | 4.26 | 3.93 | -0.17 | -0.75 | 0.44 | 1.682 | 1.299 | 78.99 | 24.6 |
| 6.1 | 0.92 | 1.00 | 1.05 | 0.25 | -0.66 | 0.28 | 4.99 | 4.04 | 3.76 | 0.07 | -0.75 | 0.47 | 1.639 | 1.302 | 80.48 | 24.5 |
| 6.2 | 0.56 | 0.88 | 1.02 | 0.05 | -0.48 | 0.25 | 4.79 | 3.77 | 3.71 | 0.20 | -1.06 | 0.38 | 1.580 | 1.294 | 81.34 | 24.1 |
| 6.3 | 0.44 | 0.91 | 0.97 | -0.17 | 0.01 | 0.27 | 4.52 | 3.58 | 3.62 | 0.13 | -1.05 | 0.41 | 1.542 | 1.267 | 80.89 | 23.1 |
| 6.4 | 0.27 | 0.95 | 0.84 | -0.20 | 0.29 | 0.17 | 4.36 | 3.68 | 3.58 | -0.08 | -0.77 | 0.45 | 1.520 | 1.274 | 82.66 | 23.5 |
| 6.5 | 0.09 | 0.59 | 0.71 | -0.04 | 0.43 | 0.09 | 4.08 | 3.76 | 3.40 | -0.14 | -0.38 | 0.37 | 1.456 | 1.287 | 84.77 | 24.1 |
| 6.6 | 0.06 | 0.30 | 0.65 | 0.00 | 0.18 | 0.09 | 3.81 | 3.50 | 3.23 | -0.05 | -0.05 | 0.32 | 1.390 | 1.264 | 84.54 | 23.9 |
| 6.7 | 0.01 | 0.07 | 0.62 | -0.02 | -0.05 | 0.11 | 3.59 | 3.22 | 3.08 | -0.05 | -0.12 | 0.27 | 1.330 | 1.240 | 84.18 | 23.6 |
| 6.8 | 0.04 | 0.04 | 0.59 | 0.02 | -0.08 | 0.14 | 3.36 | 2.79 | 2.91 | -0.03 | -0.22 | 0.31 | 1.275 | 1.185 | 81.68 | 22.6 |
| 6.9 | 0.06 | 0.16 | 0.62 | -0.01 | 0.00 | 0.04 | 3.25 | 2.49 | 2.76 | 0.04 | -0.27 | 0.32 | 1.250 | 1.133 | 79.20 | 21.1 |
| 7.0 | 0.01 | 0.35 | 0.67 | -0.03 | 0.05 | 0.04 | 3.15 | 2.29 | 2.62 | 0.00 | -0.20 | 0.22 | 1.235 | 1.088 | 77.18 | 20.0 |
| 7.1 | -0.14 | 0.56 | 0.79 | -0.01 | 0.05 | 0.10 | 2.94 | 2.26 | 2.57 | 0.06 | -0.17 | 0.25 | 1.230 | 1.053 | 75.77 | 19.2 |
| 7.2 | -0.06 | 0.60 | 0.77 | -0.10 | 0.04 | 0.03 | 2.60 | 2.34 | 2.56 | 0.07 | -0.13 | 0.26 | 1.220 | 1.025 | 74.82 | 18.6 |
| 7.3 | 0.06 | 0.54 | 0.83 | -0.11 | 0.01 | 0.05 | 2.51 | 2.25 | 2.53 | 0.02 | -0.13 | 0.20 | 1.216 | 1.000 | 74.02 | 18.0 |
| 7.4 | 0.10 | 0.64 | 0.74 | -0.10 | 0.04 | 0.09 | 2.32 | 2.18 | 2.58 | 0.03 | -0.15 | 0.26 | 1.206 | 0.979 | 73.46 | 17.4 |
| 7.5 | 0.27 | 0.60 | 0.67 | -0.15 | 0.09 | -0.04 | 2.22 | 2.23 | 2.48 | 0.01 | -0.11 | 0.34 | 1.200 | 0.962 | 73.10 | 16.8 |
| 7.6 | 0.35 | 0.58 | 0.62 | -0.12 | 0.04 | -0.16 | 2.18 | 2.11 | 2.36 | -0.03 | -0.04 | 0.19 | 1.182 | 0.937 | 72.21 | 16.3 |
| 7.7 | 0.41 | 0.59 | 0.71 | -0.13 | 0.02 | -0.10 | 2.12 | 2.10 | 2.20 | 0.00 | -0.10 | 0.06 | 1.179 | 0.907 | 70.82 | 15.5 |
| 7.8 | 0.50 | 0.54 | 0.85 | -0.14 | 0.09 | -0.01 | 2.05 | 1.97 | 2.27 | -0.03 | -0.06 | 0.02 | 1.187 | 0.883 | 69.78 | 14.8 |
| 7.9 | 0.59 | 0.64 | 0.73 | -0.17 | 0.06 | 0.05 | 2.06 | 1.86 | 2.36 | -0.02 | 0.00 | 0.02 | 1.193 | 0.878 | 70.27 | 14.5 |
| 8.0 | 0.65 | 0.69 | 0.61 | -0.23 | 0.02 | 0.11 | 2.07 | 1.85 | 2.26 | -0.10 | -0.01 | 0.06 | 1.185 | 0.869 | 70.46 | 14.4 |
| 8.1 | 0.65 | 0.77 | 0.60 | -0.14 | 0.05 | 0.09 | 2.12 | 1.82 | 2.11 | -0.20 | -0.04 | 0.13 | 1.182 | 0.852 | 69.98 | 13.9 |
| 8.2 | 0.60 | 0.77 | 0.65 | -0.07 | 0.09 | 0.05 | 2.08 | 1.89 | 2.03 | -0.17 | 0.01 | 0.13 | 1.180 | 0.848 | 70.46 | 13.7 |
| 8.3 | 0.64 | 0.71 | 0.69 | -0.05 | 0.10 | 0.05 | 2.00 | 1.86 | 1.99 | -0.15 | 0.07 | 0.10 | 1.173 | 0.833 | 70.06 | 13.4 |
| 8.4 | 0.72 | 0.69 | 0.68 | -0.02 | 0.02 | 0.06 | 2.03 | 1.79 | 2.00 | -0.14 | 0.14 | 0.13 | 1.175 | 0.827 | 70.38 | 13.2 |
| 8.5 | 0.66 | 0.71 | 0.63 | -0.01 | -0.05 | 0.02 | 2.08 | 1.75 | 1.91 | -0.09 | 0.09 | 0.13 | 1.161 | 0.824 | 71.02 | 13.2 |
| 8.6 | 0.62 | 0.70 | 0.71 | -0.06 | -0.03 | 0.00 | 1.98 | 1.70 | 1.82 | -0.08 | 0.07 | 0.11 | 1.148 | 0.800 | 69.69 | 12.6 |
| 8.7 | 0.71 | 0.74 | 0.76 | -0.06 | -0.04 | 0.00 | 1.96 | 1.64 | 1.87 | -0.16 | 0.08 | 0.09 | 1.163 | 0.784 | 69.12 | 12.1 |
| 8.8 | 0.75 | 0.76 | 0.68 | 0.03 | -0.04 | 0.00 | 2.04 | 1.62 | 1.86 | -0.18 | 0.12 | 0.09 | 1.164 | 0.790 | 70.46 | 12.2 |
| 8.9 | 0.65 | 0.78 | 0.65 | 0.08 | -0.13 | -0.02 | 2.15 | 1.59 | 1.77 | -0.11 | 0.13 | 0.08 | 1.153 | 0.796 | 71.83 | 12.4 |
| 9.0 | 0.46 | 0.81 | 0.69 | 0.05 | -0.16 | -0.03 | 2.08 | 1.54 | 1.67 | -0.03 | 0.05 | 0.05 | 1.126 | 0.783 | 71.46 | 12.3 |
| 9.1 | 0.43 | 0.88 | 0.76 | -0.02 | -0.14 | -0.04 | 1.91 | 1.58 | 1.65 | -0.04 | 0.01 | -0.01 | 1.127 | 0.761 | 70.17 | 11.8 |
| 9.2 | 0.45 | 0.80 | 0.77 | 0.00 | -0.12 | 0.05 | 1.84 | 1.61 | 1.66 | -0.10 | -0.01 | -0.08 | 1.118 | 0.762 | 71.03 | 11.8 |
| 9.3 | 0.47 | 0.77 | 0.77 | 0.04 | -0.09 | 0.14 | 1.76 | 1.53 | 1.62 | -0.07 | 0.00 | -0.02 | 1.103 | 0.741 | 69.87 | 11.4 |
| 9.4 | 0.50 | 0.77 | 0.78 | 0.03 | -0.09 | 0.13 | 1.73 | 1.48 | 1.57 | -0.05 | 0.03 | 0.06 | 1.100 | 0.726 | 69.14 | 11.0 |
| 9.5 | 0.47 | 0.76 | 0.85 | 0.04 | -0.12 | 0.10 | 1.70 | 1.41 | 1.53 | -0.04 | 0.02 | 0.08 | 1.092 | 0.707 | 68.08 | 10.6 |
| 9.6 | 0.46 | 0.84 | 0.89 | 0.02 | -0.13 | 0.08 | 1.62 | 1.31 | 1.59 | -0.02 | 0.01 | 0.06 | 1.095 | 0.687 | 66.88 | 10.1 |
| 9.7 | 0.47 | 0.94 | 0.80 | 0.01 | -0.13 | 0.12 | 1.53 | 1.31 | 1.59 | -0.03 | -0.01 | 0.06 | 1.093 | 0.677 | 66.59 | 9.9 |
| 9.8 | 0.53 | 0.96 | 0.80 | 0.03 | -0.12 | 0.11 | 1.45 | 1.33 | 1.46 | -0.03 | -0.02 | 0.11 | 1.088 | 0.649 | 64.47 | 9.2 |
| 9.9 | 0.60 | 1.00 | 0.92 | 0.03 | -0.12 | 0.10 | 1.42 | 1.32 | 1.42 | 0.03 | 0.00 | 0.11 | 1.109 | 0.626 | 62.79 | 8.6 |
| 10.0 | 0.63 | 1.03 | 0.97 | -0.04 | -0.14 | 0.09 | 1.39 | 1.35 | 1.47 | 0.03 | -0.03 | 0.14 | 1.124 | 0.624 | 63.23 | 8.5 |
| 10.1 | 0.70 | 1.04 | 0.96 | -0.05 | -0.13 | 0.06 | 1.36 | 1.34 | 1.49 | -0.01 | -0.04 | 0.16 | 1.132 | 0.617 | 63.16 | 8.3 |
| 10.2 | 0.74 | 1.07 | 0.98 | -0.06 | -0.14 | 0.02 | 1.39 | 1.35 | 1.48 | -0.01 | -0.06 | 0.14 | 1.143 | 0.615 | 63.61 | 8.2 |
| 10.3 | 0.76 | 1.08 | 1.00 | -0.08 | -0.11 | 0.02 | 1.38 | 1.35 | 1.49 | -0.02 | -0.09 | 0.11 | 1.150 | 0.613 | 63.95 | 8.1 |
| 10.4 | 0.79 | 1.10 | 1.00 | -0.10 | -0.08 | 0.03 | 1.41 | 1.38 | 1.53 | -0.07 | -0.08 | 0.12 | 1.160 | 0.620 | 65.35 | 8.2 |
| 10.5 | 0.75 | 1.07 | 0.97 | -0.05 | -0.08 | 0.01 | 1.39 | 1.38 | 1.52 | -0.12 | -0.07 | 0.11 | 1.148 | 0.623 | 66.30 | 8.3 |
| 10.6 | 0.79 | 1.08 | 1.00 | -0.02 | -0.07 | 0.02 | 1.32 | 1.34 | 1.53 | -0.09 | -0.08 | 0.12 | 1.152 | 0.607 | 65.19 | 7.9 |
| 10.7 | 0.87 | 1.12 | 0.94 | -0.04 | -0.05 | -0.01 | 1.35 | 1.35 | 1.56 | -0.09 | -0.07 | 0.13 | 1.162 | 0.611 | 66.25 | 8.0 |
| 10.8 | 0.85 | 1.12 | 0.90 | -0.04 | -0.04 | -0.02 | 1.41 | 1.35 | 1.48 | -0.13 | -0.03 | 0.11 | 1.154 | 0.612 | 67.02 | 8.0 |
| 10.9 | 0.83 | 1.16 | 0.96 | 0.01 | -0.08 | -0.02 | 1.36 | 1.33 | 1.41 | -0.13 | -0.01 | 0.09 | 1.154 | 0.592 | 65.43 | 7.6 |
| 11.0 | 0.89 | 1.20 | 1.03 | 0.02 | -0.12 | -0.02 | 1.35 | 1.36 | 1.44 | -0.13 | -0.02 | 0.08 | 1.177 | 0.588 | 65.50 | 7.5 |
| 11.5 | 0.87 | 1.13 | 0.95 | 0.09 | -0.06 | -0.07 | 1.40 | 1.47 | 1.50 | 0.00 | -0.12 | 0.14 | 1.171 | 0.622 | 72.48 | 8.2 |
| 12.0 | 0.89 | 1.12 | 0.86 | 0.09 | 0.05 | -0.11 | 1.39 | 1.56 | 1.45 | -0.04 | -0.15 | 0.09 | 1.164 | 0.630 | 76.65 | 8.5 |
| 12.5 | 0.93 | 1.04 | 1.05 | 0.03 | 0.05 | -0.06 | 1.35 | 1.54 | 1.46 | -0.06 | -0.02 | 0.00 | 1.178 | 0.615 | 77.90 | 8.0 |
| 13.0 | 0.89 | 0.98 | 0.80 | 0.11 | 0.03 | -0.05 | 1.40 | 1.64 | 1.57 | 0.02 | -0.02 | -0.03 | 1.154 | 0.665 | 87.67 | 9.2 |
| 13.5 | 0.87 | 0.96 | 0.87 | 0.05 | 0.01 | -0.04 | 1.43 | 1.69 | 1.45 | -0.01 | -0.05 | 0.00 | 1.156 | 0.658 | 90.02 | 9.0 |
| 14.0 | 0.76 | 0.61 | 0.77 | -0.02 | 0.02 | 0.04 | 1.43 | 1.72 | 1.46 | 0.09 | -0.02 | -0.02 | 1.097 | 0.701 | 99.44 | 10.2 |
| 14.5 | 0.69 | 0.60 | 0.69 | -0.05 | -0.02 | 0.01 | 1.39 | 1.46 | 1.56 | 0.01 | 0.01 | -0.08 | 1.065 | 0.690 | 101.45 | 10.2 |
| 15.0 | 0.69 | 0.64 | 0.58 | 0.04 | -0.01 | 0.04 | 1.43 | 1.40 | 1.47 | -0.02 | 0.02 | -0.01 | 1.049 | 0.683 | 103.91 | 10.1 |
| 15.5 | 0.57 | 0.54 | 0.45 | -0.04 | -0.03 | 0.01 | 1.32 | 1.37 | 1.35 | -0.04 | -0.01 | 0.06 | 0.991 | 0.680 | 106.77 | 10.5 |
| 16.0 | 0.52 | 0.46 | 0.51 | 0.03 | 0.04 | -0.01 | 1.30 | 1.34 | 1.29 | -0.01 | -0.03 | 0.03 | 0.975 | 0.672 | 109.01 | 10.4 |
| 16.5 | 0.41 | 0.40 | 0.43 | 0.02 | 0.00 | 0.00 | 1.33 | 1.27 | 1.22 | 0.00 | 0.02 | -0.01 | 0.936 | 0.681 | 113.80 | 11.1 |
| 17.0 | 0.28 | 0.38 | 0.39 | 0.03 | 0.01 | 0.01 | 1.13 | 1.17 | 1.15 | 0.03 | 0.00 | -0.02 | 0.881 | 0.653 | 112.54 | 11.2 |
| 17.5 | 0.32 | 0.37 | 0.37 | 0.03 | -0.01 | 0.05 | 1.01 | 1.07 | 1.09 | 0.00 | -0.02 | -0.01 | 0.856 | 0.616 | 109.21 | 10.5 |
| 18.0 | 0.32 | 0.30 | 0.33 | 0.01 | 0.03 | 0.04 | 0.98 | 1.08 | 0.99 | 0.00 | -0.02 | 0.01 | 0.831 | 0.613 | 111.85 | 10.9 |
| 18.5 | 0.38 | 0.33 | 0.40 | 0.02 | 0.02 | 0.03 | 0.94 | 0.89 | 0.88 | -0.02 | 0.03 | 0.02 | 0.819 | 0.550 | 103.18 | 9.3 |
| 19.0 | 0.35 | 0.35 | 0.40 | 0.01 | 0.01 | 0.00 | 0.91 | 0.88 | 0.92 | 0.03 | 0.02 | 0.02 | 0.818 | 0.551 | 106.18 | 9.4 |
| 19.5 | 0.32 | 0.32 | 0.37 | 0.02 | -0.01 | -0.02 | 0.88 | 0.84 | 0.89 | 0.02 | 0.03 | 0.01 | 0.797 | 0.546 | 107.85 | 9.6 |
| 20.0 | 0.28 | 0.29 | 0.27 | 0.01 | 0.01 | 0.01 | 0.84 | 0.83 | 0.83 | 0.04 | 0.01 | 0.03 | 0.761 | 0.546 | 110.73 | 10.5 |
| 20.5 | 0.29 | 0.29 | 0.26 | -0.02 | -0.02 | -0.02 | 0.80 | 0.80 | 0.83 | 0.01 | -0.01 | 0.03 | 0.754 | 0.536 | 111.37 | 10.4 |
| 21.0 | 0.25 | 0.23 | 0.24 | -0.01 | 0.00 | -0.01 | 0.69 | 0.67 | 0.66 | 0.01 | 0.00 | -0.01 | 0.691 | 0.489 | 104.02 | 10.8 |
| 21.5 | 0.25 | 0.28 | 0.26 | 0.00 | -0.02 | 0.00 | 0.65 | 0.63 | 0.62 | 0.00 | 0.00 | -0.03 | 0.688 | 0.459 | 100.03 | 10.1 |
| 22.0 | 0.26 | 0.26 | 0.30 | -0.01 | -0.02 | 0.00 | 0.58 | 0.55 | 0.55 | -0.02 | -0.01 | 0.01 | 0.671 | 0.418 | 93.17 | 9.6 |
| 22.5 | 0.27 | 0.29 | 0.32 | 0.01 | -0.01 | 0.02 | 0.50 | 0.50 | 0.51 | -0.01 | -0.02 | 0.00 | 0.660 | 0.381 | 86.95 | 9.0 |
| 23.0 | 0.29 | 0.32 | 0.32 | 0.00 | 0.00 | 0.02 | 0.45 | 0.45 | 0.46 | 0.00 | -0.02 | 0.00 | 0.657 | 0.347 | 80.79 | 8.3 |
| 23.5 | 0.31 | 0.36 | 0.35 | 0.01 | 0.00 | 0.01 | 0.39 | 0.43 | 0.43 | 0.01 | -0.02 | 0.00 | 0.663 | 0.315 | 74.92 | 7.4 |

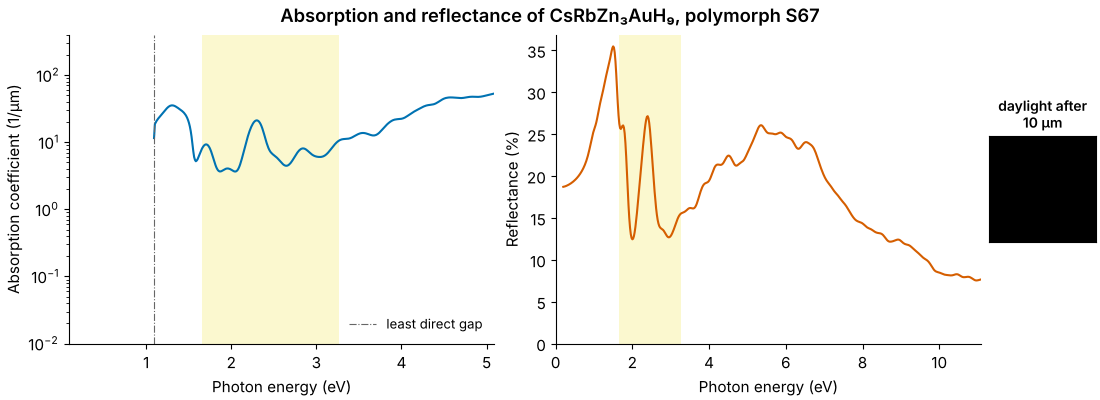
The absorption coefficient of the mean permittivity (left), and the reflectance face on as a mean over polarisations, smoothed by 0.05 eV (middle), moved up by 0.24 eV to HSE06's gap. Yellow marks the visible range. The square is the colour of daylight after 10 µm of the crystal, with no loss to reflection.

Daylight that has passed 10 µm of the crystal has the CIELAB coordinates L* 0, a* 0, b* 0, which is black. With no shift it has L* 0, a* 0, b* 0, which is black. Daylight and the eye are the CIE's standards, D65 and the observer of 1931.

These are the most prominent peaks of the mean ε₂ between bands below 11 eV, after smoothing by 0.1 eV. The shares are those of the transitions within 0.25 eV of each, by the shells on which they start and end.

| Energy (eV) | ε₂ | Largest shares |
| --- | --- | --- |
| 1.22 | 11.75 | Zn p → Au d 11%, Zn p → Zn p 10% and Au p → Au d 9% |
| 2.28 | 2.51 | many pairs of shells |
| 5.32 | 5.19 | many pairs of shells |

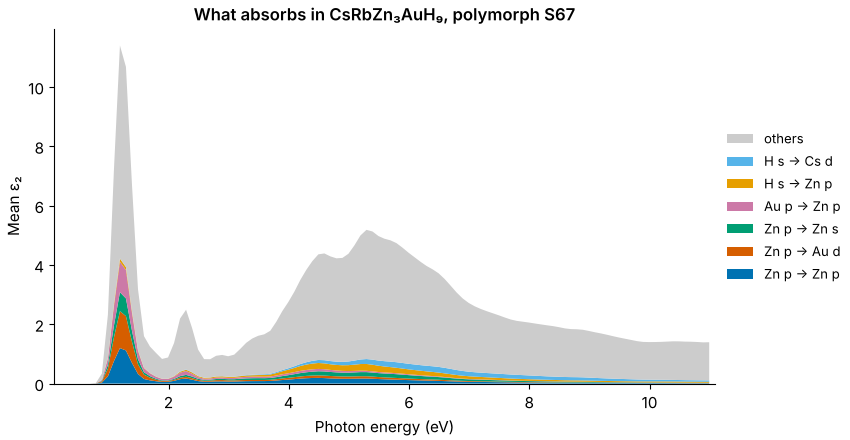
The mean ε₂, moved up by 0.24 eV to HSE06's gap, smoothed by 0.1 eV and split by the shells on which its transitions start and end. The shares are those at the coarser mesh's points, by the states' weights in the atoms' spheres.

#### Energy loss and films

A fast electron loses energy in proportion to −Im(1/ε), which peaks at a plasmon, where ε₁ passes through zero. A peak at which ε₁ stays far from zero comes from transitions between bands, and the main plasmon can lie above the range shown. Local fields, which are left out, move such peaks, and transitions above 30 eV count here only by their static part. The curve is highest near the end of its range, and isn't reliable there, since local fields can damp such a rise strongly and the calculated bands are running out.

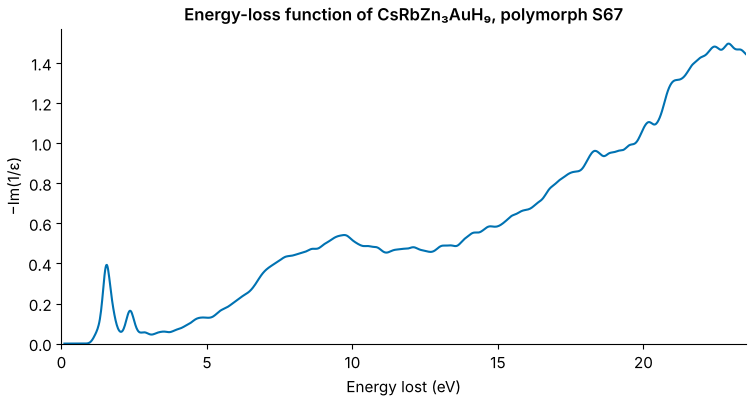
The loss function of the mean permittivity, as fast electrons would see it at small angles, moved up by 0.24 eV to HSE06's gap, smoothed by 0.1 eV.

| Peak (eV) | −Im(1/ε) | ε₁ there | ε₂ there |
| --- | --- | --- | --- |
| 1.56 | 0.39 | 0.61 | 0.70 |

A free-standing film of thickness d passes the share |(1 − r²) e^(iδ) / (1 − r² e^(2iδ))|² of the light, with r = (√ε − 1)/(√ε + 1) and δ = 2π √ε d/λ. The table gives it in %, for the mean permittivity.

| Wavelength (nm) | 50 nm | 200 nm | 1000 nm |
| --- | --- | --- | --- |
| 193 | 1.6 | 0.0 | 0.0 |
| 248 | 6.4 | 0.0 | 0.0 |
| 355 | 35.1 | 5.0 | 0.0 |
| 405 | 47.1 | 23.9 | 0.2 |
| 486 | 56.9 | 26.0 | 0.3 |
| 589 | 49.2 | 26.1 | 0.7 |
| 656 | 66.5 | 42.6 | 2.0 |
| 1064 | 10.4 | 0.3 | 0.0 |
| 1550 | 58.7 | 61.5 | 95.0 |
| 2500 | 85.0 | 40.8 | 59.0 |

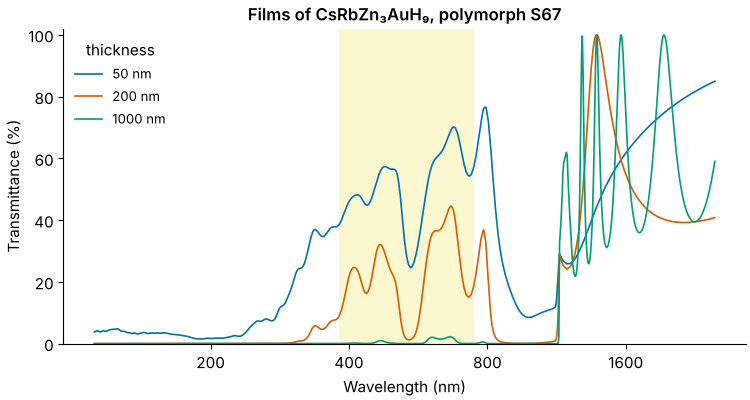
The transmittance of free-standing films of fine grains, with their interference fringes, moved up by 0.24 eV to HSE06's gap. Yellow marks the visible range.

#### Refractive index

Under the gap the principal indices are the roots of the tensor's eigenvalues, and the birefringence is the greatest less the least. The lattice's part, which lowers the index in the infrared, is left out.

| Wavelength (nm) | Least | Middle | Greatest | Mean | Birefringence |
| --- | --- | --- | --- | --- | --- |
| 1550 | 1.973 | 2.135 | 4.597 | 2.902 | 2.624 |
| 2500 | 1.961 | 2.120 | 3.894 | 2.658 | 1.932 |
| 5000 | 1.957 | 2.114 | 3.698 | 2.590 | 1.742 |

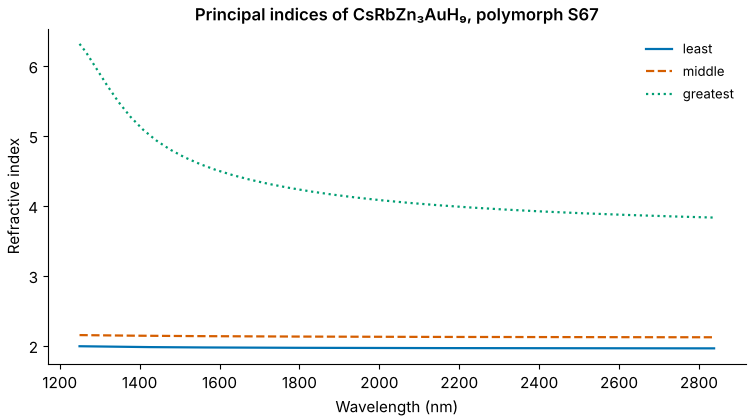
The three principal refractive indices where the crystal doesn't absorb by direct transitions, moved up by 0.24 eV to HSE06's gap. The lattice's part is left out.

Up to 0.82 eV the mean permittivity fits Sellmeier's form n² = 4.4878 + 2.7032 λ²/(λ² − 1.19406), with λ in µm, and misses by 4.7e-03 as a root mean square. From it come the group index, n − λ dn/dλ, and the dispersion of the group velocity, λ³/(2πc²) d²n/dλ². The lattice's part, which turns the dispersion negative in the infrared, is left out.

| Wavelength (nm) | Index | Group index | Dispersion (fs²/mm) |
| --- | --- | --- | --- |
| 1550 | 3.140 | 4.831 | 29770 |
| 2500 | 2.798 | 3.080 | 4800 |

#### As a solar absorber

A film of thickness d with a mirror behind it absorbs the share 1 − exp(−2αd) of each energy in the standard spectrum AM1.5G (ASTM G173, 1000 W/m²), which gives its short-circuit current J. Its dark current is taken as the emission of a perfect absorber with its gap of 1.0654 eV, without spin–orbit coupling, at 300 K: J₀ = 2πq (kT)³ (x² + 2x + 2) exp(−x)/(h³c²) = 6.17e-13 mA/cm², with q the electron's charge and x the gap over kT. So a weak edge lowers the current, and isn't allowed to raise the open-circuit voltage, V = kT ln(J/J₀ + 1)/q. The efficiency is the greatest power on the diode's curve, J × V × the fill factor, over the sunlight's. All the sunlight above the gap would give 45.0 mA/cm² and 32.1%, which is Shockley and Queisser's limit. Defects, reflection and transport are left out.

| Thickness (nm) | J (mA/cm²) | Share of the light above the gap (%) | V (V) | Fill factor | Efficiency (%) |
| --- | --- | --- | --- | --- | --- |
| 50 | 29.19 | 65 | 0.814 | 0.862 | 20.5 |
| 100 | 36.55 | 81 | 0.820 | 0.863 | 25.9 |
| 200 | 41.67 | 93 | 0.823 | 0.863 | 29.6 |
| 500 | 44.18 | 98 | 0.825 | 0.864 | 31.5 |
| 1000 | 44.36 | 99 | 0.825 | 0.864 | 31.6 |
| 2000 | 44.36 | 99 | 0.825 | 0.864 | 31.6 |
| 5000 | 44.36 | 99 | 0.825 | 0.864 | 31.6 |

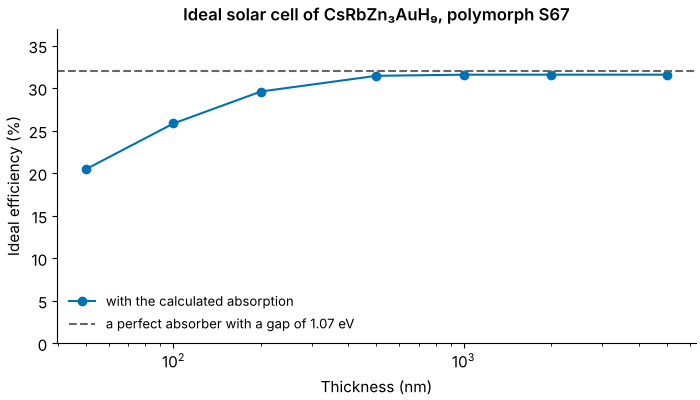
An ideal solar cell's efficiency against the film's thickness, with two passes of the light and a perfect absorber's dark current.

#### Error bars

Each value was found again from the coarser mesh's spectrum, and its error bar is the size of the change. That covers the sampling of the Brillouin zone alone. The last column has each value with r²SCAN+rVV10's own gap, and so shows how much it hangs on the functional. Neither covers excitons, local fields or the lattice's motion.

|  | Finer mesh | Coarser mesh | ± | With no shift |
| --- | --- | --- | --- | --- |
| Mean electronic permittivity after the shift | 7.185 | 8.392 | 1.207 | 8.057 |
| Least principal permittivity | 3.822 | 3.798 | 0.025 | 3.937 |
| Greatest principal permittivity | 13.271 | 16.906 | 3.635 | 15.615 |
| Mean index at 1550 nm | 2.9017 | 3.1419 | 0.2402 | – |
| Birefringence at 1550 nm without local fields | 2.6242 | 3.3612 | 0.7370 | – |
| Energy at which absorption first reaches 1 per µm (eV) | 1.092 | 1.092 | 0.000 | 0.850 |
| Absorption 0.5 eV above the least direct gap (1/µm) | 5.31 | 14.36 | 9.06 | 4.20 |
| Absorption 1 eV above the least direct gap (1/µm) | 4.27 | 1.24 | 3.03 | 3.69 |
| Ideal solar efficiency of a 500 nm film (%) | 31.46 | 29.87 | 1.58 | 25.73 |
| Ideal solar efficiency of a 2 µm film (%) | 31.59 | 31.33 | 0.26 | 25.95 |
| Solar limit of a perfect absorber with the same gap (%) | 32.08 | 32.08 | 0.00 | 26.36 |
| Reflectance at 589 nm (%) | 14.63 | 35.86 | 21.23 | 26.56 |

#### Limits

HSE06's gap rests on a 2×2×2 mesh alone and has no error bar, because on the other mesh the electrons didn't settle.

The shift rests on HSE06. Another hybrid can give another gap, which the error bars don't cover.

Local fields differ between the axes, so they can change the birefringence by far more than its error bar here. A self-consistent response to a field includes them, and this spectrum doesn't.

Gaussians at a few k-points give the absorption just above the edge as separate bumps, and what they spill under the least direct gap is cut from ε₂ but kept in ε₁. So the onset and any thin film's efficiency are rough.



Further known sources of error: the limited number of empty bands.
